# Simulated properties of TiXeO3, polymorph S18

The nominal charges in TiXeO3 are Ti +4, Xe +2 and O -2. A structure search gave the polymorphs and their orderings their names. “The learned potential” is the interatomic potential of that search. Our DFT code, like VASP, is a plane-wave DFT code. These logs supplement a report on the compound, whose other calculations supply the inputs that aren't derived here.

S18, an ordered state, as relaxed in r²SCAN+rVV10 with no U, in fractional coordinates:
P1; a 7.418, b 8.966, c 21.288, α 98.1, β 92.3, γ 90.0
Ti 0.673 0.669 0.555
Ti 0.911 0.467 0.450
Ti 0.673 0.002 0.555
Ti 0.911 0.800 0.450
Ti 0.673 0.335 0.555
Ti 0.911 0.134 0.450
Ti 0.173 0.669 0.555
Ti 0.411 0.467 0.450
Ti 0.173 0.002 0.555
Ti 0.411 0.800 0.450
Ti 0.173 0.335 0.555
Ti 0.411 0.133 0.450
Xe 0.950 0.304 0.748
Xe 0.638 0.676 0.263
Xe 0.794 0.605 0.913
Xe 0.978 0.590 0.100
Xe 0.941 0.789 0.741
Xe 0.641 0.161 0.261
Xe 0.444 0.552 0.747
Xe 0.137 0.416 0.268
Xe 0.290 0.884 0.906
Xe 0.138 0.923 0.255
Xe 0.444 0.052 0.738
Xe 0.483 0.852 0.091
O 0.612 0.180 0.008
O 0.906 0.617 0.401
O 0.920 0.659 0.526
O 0.664 0.476 0.479
O 0.968 0.041 0.093
O 0.681 0.518 0.604
O 0.750 0.132 0.877
O 0.904 0.951 0.401
O 0.920 0.992 0.526
O 0.664 0.810 0.479
O 0.631 0.314 0.006
O 0.678 0.852 0.604
O 0.930 0.167 0.117
O 0.906 0.284 0.401
O 0.920 0.325 0.526
O 0.664 0.143 0.479
O 0.785 0.007 0.888
O 0.679 0.185 0.604
O 0.180 0.246 0.006
O 0.405 0.617 0.401
O 0.420 0.659 0.526
O 0.164 0.477 0.479
O 0.393 0.292 0.129
O 0.177 0.518 0.604
O 0.369 0.324 0.885
O 0.407 0.951 0.401
O 0.420 0.992 0.526
O 0.164 0.810 0.479
O 0.040 0.247 0.975
O 0.179 0.852 0.604
O 0.434 0.422 0.128
O 0.405 0.284 0.401
O 0.420 0.326 0.526
O 0.164 0.143 0.479
O 0.296 0.442 0.903
O 0.179 0.185 0.604
Ti has 6 O at 1.81–2.20 Å; O–O contacts of 1.21 Å; Ti–Ti contacts of 2.99 Å.
By those neighbours, the Ti polyhedra share corners and edges with one another and form sheets; no two Xe share an anion. All the bonds between cations and anions together form isolated groups and sheets.

A calculation below may use another cell or other axes, or relax the structure again.

## Magnetism of TiXeO3, polymorph S18

These runs are our DFT code's, and start from VASP's structure. Unless another functional is named they are based on r²SCAN, with a Hubbard U where the polymorph has one.

These runs look for the magnetic ground state. They fix a Hubbard U, try several fillings of the open shells, and go on to compare spin orders where there are any to compare.

Starting structure, polymorph S18, as r²SCAN+rVV10 relaxed it
atoms  volume (Å³ an atom)
60     23.345

The state that goes on, after relaxation of the cell and atoms in r²SCAN+D4, polymorph S18
state    atoms  volume (Å³ an atom)  space group  E (eV)         gap (eV)  moments (μB)
start 1  60     24.182               P1           -115514.23043  2.249     O |m| 0.00 to 0.57

The primitive cell to which the supercells and wavevectors below refer, and its spins, polymorph S18
a =   7.4268   0.0011  -0.0285  (Å; length 7.427)
b =  -0.0015   8.9844  -0.0563  (Å; length 8.985)
c =  -0.9547  -3.1010  21.7672  (Å; length 22.008)
element  fractional position   moment (μB)
O        0.6254 0.1714 0.0073  +0.57
O        0.9535 0.0303 0.0923  +0.57
O        0.7476 0.1327 0.8758  +0.57
O        0.1767 0.2386 0.0105  +0.57
O        0.4205 0.3255 0.1283  +0.57
O        0.3495 0.3126 0.8816  +0.57

The order that is called the lowest from here on, polymorph S18
uuuddu in 100/010/001

The lowest order after its own relaxation in r²SCAN+D4, polymorph S18
state         atoms  volume (Å³ an atom)  space group  E (eV)         gap (eV)  moments (μB)
lowest order  60     24.182               P1           -115513.23191  1.855     O |m| 0.00 to 0.57
runs in which some moments turned over or changed size, to under a third, and which so ended in another state than they started in: this one
runs in which an O₂ molecule lost its spin, a fault of convergence that leaves the energy too high and can make the gap far too small: this one



Our DFT code, the lowest of the runs with spin–orbit coupling, polymorph S18. Fully relativistic potentials give this energy a zero of its own
Magnetization: |M| = 7.9982 μB,  M = (-7.9982, -0.0000, -0.0001) μB
E sigma→0 (E₀):  -115512.007421 eV

Our DFT code, high-frequency dielectric response in HSE06, polymorph S18
The run left the spins that it started with, so it sets no share of exact exchange, and the final method is HSE06+D4.

On the structure relaxed in HSE06+D4, polymorph S18 (60 atoms, P1, 24.015 Å³ an atom). The gaps are between the points of a coarse k-mesh, and so are upper limits
method and order          E (eV)         gap (eV)  net moment (μB)  moments (μB)
HSE06+D4, lowest order    -115277.39454  3.77      0.0              O |m| 0.00 to 0.56
HSE06+D4, parallel spins  -115277.35982  3.619     12.0             O |m| 0.00 to 0.56

The lowest order's own cell after that relaxation, and its moments over 0.3 μB, polymorph S18. Some moments had turned over or changed size by the relaxation before it, so this isn't the order that the runs started in
a =   7.3963   0.0014  -0.0263  (Å; length 7.396)
b =  -0.0013   8.9281  -0.1137  (Å; length 8.929)
c =  -0.9442  -3.2202  21.8647  (Å; length 22.121)
element  fractional position   moment (μB)
O        0.6340 0.1794 0.0145  +0.55
O        0.9477 0.0204 0.0973  +0.56
O        0.7677 0.1437 0.8722  -0.56
O        0.6125 0.2968 0.9961  +0.55
O        0.9492 0.1448 0.1263  +0.56
O        0.7936 0.0250 0.8890  -0.56
O        0.1866 0.2259 0.0113  -0.56
O        0.4343 0.3212 0.1329  -0.56
O        0.3320 0.3221 0.8764  +0.56
O        0.0524 0.2540 0.9836  -0.56
O        0.4383 0.4435 0.1179  -0.56
O        0.3096 0.4465 0.9035  +0.56

### Limits

An order is the lowest only among the collinear ones that were tried, and on the one state of the open shells that they started from. Any temperature is for classical spins with fitted couplings. For an open f shell that isn't half filled, those leave out the shell's large anisotropy, and the temperature is no prediction.

## Charges and bonding of TiXeO3 in polymorph S18

It is one ordered structure, in space group P1.

Bader's analysis divides space at the surfaces across which the electron density has no gradient, so that each nucleus has a basin. The basins were found in the density of all electrons, rebuilt from the projector-augmented waves, with the weights of Yu and Trinkle in critic2. The smooth valence density was then added up in them, since a grid can't resolve the cusps at the nuclei.

The cell has 60 atoms, and these vectors in Å, which fix the axes x, y and z and all fractional coordinates: a₁ = (7.4181, 0.0001, 0.0008); a₂ = (-0.0027, 8.9661, -0.0052); a₃ = (-0.8700, -2.9753, 21.0610). The density is that of r²SCAN+rVV10 in VASP at 600 eV, on a 3×2×1 mesh of k-points, and is tabulated on a grid of 108×144×320 points. No Hubbard U is added. The spins are in the lowest collinear order that was found for a cell of 60 atoms, with opposed sublattices.

```
       N       E                     dE             d eps       ncg     rms          rms(c)
DAV:   1     0.888301349000E+04    0.88830E+04   -0.20793E+05  5040   0.173E+03
DAV:   2     0.144146032418E+04   -0.74416E+04   -0.70320E+04  7748   0.101E+03
DAV:   3    -0.700028690625E+03   -0.21415E+04   -0.20534E+04  9056   0.627E+02
DAV:   4    -0.103443784663E+04   -0.33441E+03   -0.32442E+03  8984   0.230E+02
DAV:   5    -0.107629243736E+04   -0.41855E+02   -0.40701E+02  8712   0.847E+01
DAV:   6    -0.108359204559E+04   -0.72996E+01   -0.70865E+01  8712   0.288E+01    0.612E+01
DAV:   7    -0.812981417602E+03    0.27061E+03   -0.97330E+01  8048   0.592E+01    0.375E+01
DAV:   8    -0.799138787532E+03    0.13843E+02   -0.40725E+02  8552   0.805E+01    0.427E+01
DAV:   9    -0.787601471422E+03    0.11537E+02   -0.11553E+02  8200   0.828E+01    0.136E+01
DAV:  10    -0.793932535651E+03   -0.63311E+01   -0.46126E+01  8448   0.269E+01    0.180E+01
DAV:  11    -0.786694241310E+03    0.72383E+01   -0.15175E+01  8336   0.227E+01    0.602E+00
DAV:  12    -0.786463414849E+03    0.23083E+00   -0.49759E+00  8720   0.983E+00    0.199E+00
DAV:  13    -0.786576260301E+03   -0.11285E+00   -0.96837E-01  8720   0.364E+00    0.166E+00
DAV:  14    -0.786561893416E+03    0.14367E-01   -0.10754E-01  8480   0.187E+00    0.103E+00
DAV:  15    -0.786548289873E+03    0.13604E-01   -0.55481E-02  8496   0.120E+00    0.539E-01
DAV:  16    -0.786552869314E+03   -0.45794E-02   -0.31893E-02  8600   0.835E-01    0.764E-01
DAV:  17    -0.786541937360E+03    0.10932E-01   -0.15627E-02  8704   0.825E-01    0.264E-01
DAV:  18    -0.786539470315E+03    0.24670E-02   -0.71764E-03  8544   0.348E-01    0.125E-01
DAV:  19    -0.786539084830E+03    0.38548E-03   -0.39436E-03  8456   0.263E-01    0.131E-01
DAV:  20    -0.786538749919E+03    0.33491E-03   -0.96771E-04  7840   0.157E-01    0.120E-01
DAV:  21    -0.786538329577E+03    0.42034E-03   -0.71928E-04  6960   0.108E-01    0.701E-02
DAV:  22    -0.786538236855E+03    0.92722E-04   -0.56861E-04  7376   0.108E-01    0.243E-02
DAV:  23    -0.786538190523E+03    0.46332E-04   -0.24654E-05  3824   0.535E-02    0.194E-02
DAV:  24    -0.786538136782E+03    0.53740E-04   -0.14424E-04  5536   0.594E-02    0.158E-02
DAV:  25    -0.786538120896E+03    0.15886E-04   -0.44864E-05  4224   0.455E-02
   1 F= -.78653812E+03 E0= -.78653812E+03  d E =-.637030E-22  mag=     4.0003
```

This is critic2's table, with the atoms in order of atomic number. Volumes are in bohr³, each of 0.14818 Å³. The last column has the valence electrons in each basin, and the columns cp, ncp and mult, which label the sites, aren't used. Nor are Pop and Lap, the sums of the whole density and its Laplacian, which the cusps spoil.

```
* Integrated atomic properties
# Integrable properties 1 to 4
# Id   cp   ncp   Name  Z   mult     Volume            Pop             Lap          electrons
  1    1    1      O    8   --   1.24856690E+02  8.00530382E+00 -7.59252598E-02  6.00749637E+00
  2    2    2      O    8   --   1.22434984E+02  9.03032049E+00 -5.74246356E-02  7.04320605E+00
  3    3    3      O    8   --   8.03895272E+01  9.23280432E+00 -9.55645263E-02  7.25706960E+00
  4    4    4      O    8   --   8.15929778E+01  9.24094857E+00  6.92827965E-02  7.25751071E+00
  5    5    5      O    8   --   1.54431052E+02  7.99102637E+00 -4.97639941E-01  6.00680494E+00
  6    6    6      O    8   --   1.24100010E+02  9.00437340E+00 -5.53775520E-02  7.04326819E+00
  7    7    7      O    8   --   1.24364910E+02  8.01774418E+00 -3.15250707E-01  6.01027070E+00
  8    8    8      O    8   --   1.24670241E+02  9.00908178E+00 -1.77087813E-01  7.04312747E+00
  9    9    9      O    8   --   8.16012198E+01  9.23138846E+00 -4.10540327E-02  7.25762992E+00
  10   10   10     O    8   --   8.04492598E+01  9.23676184E+00  1.03740336E-01  7.25695535E+00
  11   11   11     O    8   --   1.28217954E+02  8.10698872E+00  2.55765750E-02  6.00599029E+00
  12   12   12     O    8   --   1.22212758E+02  9.03450984E+00 -3.29323310E-02  7.04331702E+00
  13   13   13     O    8   --   1.34611215E+02  7.98065116E+00  6.05011045E-01  6.01168375E+00
  14   14   14     O    8   --   1.22034591E+02  9.03820032E+00 -5.76446526E-03  7.04331874E+00
  15   15   15     O    8   --   8.08222356E+01  9.22688697E+00 -2.25249837E-02  7.25705437E+00
  16   16   16     O    8   --   8.07278939E+01  9.24147880E+00  9.74310350E-02  7.25716508E+00
  17   17   17     O    8   --   1.35549130E+02  8.04166550E+00 -6.51160983E-01  6.01408598E+00
  18   18   18     O    8   --   1.24291112E+02  9.02431419E+00 -6.63162417E-03  7.04309971E+00
  19   19   19     O    8   --   1.22634179E+02  7.97792011E+00 -9.96679883E-02  6.00571627E+00
  20   20   20     O    8   --   1.22732737E+02  9.01736441E+00 -2.00902217E-01  7.04347772E+00
  21   21   21     O    8   --   8.15262983E+01  9.22440375E+00  7.48264795E-02  7.25766462E+00
  22   22   22     O    8   --   8.00761103E+01  9.23357876E+00  1.47059995E+00  7.25713449E+00
  23   23   23     O    8   --   1.27244501E+02  7.98655998E+00 -1.19680666E-01  6.01107514E+00
  24   24   24     O    8   --   1.23800288E+02  9.04628181E+00 -8.16499720E-02  7.04259788E+00
  25   25   25     O    8   --   1.30602731E+02  8.02211432E+00  6.79208304E-02  6.01126212E+00
  26   26   26     O    8   --   1.24718296E+02  9.05873511E+00 -1.65743799E-01  7.04239730E+00
  27   27   27     O    8   --   8.01400046E+01  9.23492334E+00  5.27732025E-01  7.25733044E+00
  28   28   28     O    8   --   8.15706438E+01  9.24904545E+00  9.11649490E-02  7.25755794E+00
  29   29   29     O    8   --   1.26588572E+02  7.98960791E+00  6.57250508E-02  6.00703262E+00
  30   30   30     O    8   --   1.22772963E+02  9.01840913E+00 -5.42328320E-02  7.04357114E+00
  31   31   31     O    8   --   1.37912570E+02  8.08533119E+00 -6.38642348E-01  6.01260458E+00
  32   32   32     O    8   --   1.22779111E+02  9.01465149E+00 -1.53199807E-01  7.04352339E+00
  33   33   33     O    8   --   8.13797080E+01  9.22708441E+00 -6.35918717E-03  7.25772787E+00
  34   34   34     O    8   --   8.13130329E+01  9.24147429E+00  7.31274022E-02  7.25750814E+00
  35   35   35     O    8   --   1.46530287E+02  8.01962318E+00  9.71941508E-02  6.00875726E+00
  36   36   36     O    8   --   1.23659387E+02  9.01293380E+00 -2.11934688E-02  7.04343803E+00
  37   37   37     Ti   22  --   4.98301286E+01  1.89279613E+01 -1.20024920E-01  9.70711855E+00
  38   38   38     Ti   22  --   4.98277162E+01  1.93806738E+01  8.75740138E-02  9.70736499E+00
  39   39   39     Ti   22  --   4.98649129E+01  1.88712489E+01 -3.46136363E-03  9.70736696E+00
  40   40   40     Ti   22  --   4.98692428E+01  1.94544644E+01  1.49246793E-01  9.70719922E+00
  41   41   41     Ti   22  --   4.99328467E+01  1.89533885E+01 -3.64128984E-02  9.70731145E+00
  42   42   42     Ti   22  --   4.98803407E+01  1.94663975E+01  1.35493721E-01  9.70728222E+00
  43   43   43     Ti   22  --   4.98743162E+01  1.89018156E+01 -4.51492381E-02  9.70735338E+00
  44   44   44     Ti   22  --   4.97710648E+01  1.94775971E+01  7.98629916E-02  9.70693770E+00
  45   45   45     Ti   22  --   4.97989055E+01  1.89009071E+01 -6.47920329E-02  9.70703157E+00
  46   46   46     Ti   22  --   4.99125294E+01  1.93360283E+01  4.13365208E-02  9.70751706E+00
  47   47   47     Ti   22  --   4.99378739E+01  1.89006637E+01 -8.97305670E-01  9.70756443E+00
  48   48   48     Ti   22  --   4.99220491E+01  1.94538072E+01  4.64173846E-02  9.70761736E+00
  49   49   49     Xe   54  --   4.00651364E+02  5.15337069E+01  5.36929487E-01  7.98250565E+00
  50   50   50     Xe   54  --   3.86210058E+02  5.30925752E+01  2.90332016E-02  7.98297046E+00
  51   51   51     Xe   54  --   4.27312252E+02  5.33034709E+01  1.30982501E+00  7.98385808E+00
  52   52   52     Xe   54  --   4.20870752E+02  5.27866796E+01  1.23362278E-01  7.98324793E+00
  53   53   53     Xe   54  --   3.82114251E+02  5.21087429E+01 -4.71381312E-01  7.98270405E+00
  54   54   54     Xe   54  --   3.87027550E+02  5.22108466E+01 -1.20266425E-01  7.97975158E+00
  55   55   55     Xe   54  --   3.86869154E+02  5.28501013E+01 -2.64560754E-01  7.98498845E+00
  56   56   56     Xe   54  --   3.76057742E+02  5.60995882E+01  2.02493201E-01  7.97809776E+00
  57   57   57     Xe   54  --   4.24707412E+02  5.22377699E+01 -5.52875490E-01  7.98290687E+00
  58   58   58     Xe   54  --   3.95577050E+02  5.25238899E+01 -7.15088363E-01  7.98661127E+00
  59   59   59     Xe   54  --   3.77678606E+02  5.31082503E+01 -1.83801265E-01  7.97773245E+00
  60   60   60     Xe   54  --   4.43527451E+02  5.47233782E+01  9.39823644E-01  7.98752988E+00
------------------------------------------------------------------------------------------------
  Sum                            9.45236475E+03  1.18195844E+03 -6.79922785E-12  4.56000000E+02
```

critic2 took 25.0 s, reading the grids included, with 16 threads (AMD EPYC).

The basins hold 456.000 of the cell's 456 valence electrons, and fill 1400.70 of its 1400.70 Å³. An atom's charge is the valence count that the calculation gives it, less the electrons N in its basin. Its radius is that of a sphere of the basin's volume.

The moments are sums of VASP's spin density in soft-edged spheres round the atoms, as large as can be without overlapping (radii O 0.55 Å). They miss the spin between the spheres, so they can lie below VASP's projected moments.

| Site | Atoms | Fractional position | Valence | N | Charge (e) | Volume (Å³) | Radius (Å) | Moment in a sphere (μB) |
| --- | --- | --- | --- | --- | --- | --- | --- | --- |
| Ti1 | 1 | 0.673 0.669 0.555 | 12 | 9.707 | +2.293 | 7.38 | 1.21 | 0.00 |
| Ti2 | 1 | 0.911 0.467 0.450 | 12 | 9.707 | +2.293 | 7.38 | 1.21 | 0.00 |
| Ti3 | 1 | 0.673 0.002 0.555 | 12 | 9.707 | +2.293 | 7.39 | 1.21 | 0.00 |
| Ti4 | 1 | 0.911 0.800 0.450 | 12 | 9.707 | +2.293 | 7.39 | 1.21 | 0.00 |
| Ti5 | 1 | 0.673 0.335 0.555 | 12 | 9.707 | +2.293 | 7.40 | 1.21 | 0.00 |
| Ti6 | 1 | 0.911 0.134 0.450 | 12 | 9.707 | +2.293 | 7.39 | 1.21 | 0.00 |
| Ti7 | 1 | 0.173 0.669 0.555 | 12 | 9.707 | +2.293 | 7.39 | 1.21 | 0.00 |
| Ti8 | 1 | 0.411 0.467 0.450 | 12 | 9.707 | +2.293 | 7.38 | 1.21 | 0.00 |
| Ti9 | 1 | 0.173 0.002 0.555 | 12 | 9.707 | +2.293 | 7.38 | 1.21 | 0.00 |
| Ti10 | 1 | 0.411 0.800 0.450 | 12 | 9.707 | +2.293 | 7.40 | 1.21 | 0.00 |
| Ti11 | 1 | 0.173 0.335 0.555 | 12 | 9.708 | +2.292 | 7.40 | 1.21 | 0.00 |
| Ti12 | 1 | 0.411 0.133 0.450 | 12 | 9.708 | +2.292 | 7.40 | 1.21 | 0.00 |
| Xe1 | 1 | 0.950 0.304 0.748 | 8 | 7.982 | +0.018 | 59.37 | 2.42 | 0.00 |
| Xe2 | 1 | 0.638 0.676 0.263 | 8 | 7.983 | +0.017 | 57.23 | 2.39 | 0.00 |
| Xe3 | 1 | 0.794 0.605 0.913 | 8 | 7.984 | +0.016 | 63.32 | 2.47 | 0.00 |
| Xe4 | 1 | 0.978 0.590 0.100 | 8 | 7.983 | +0.017 | 62.37 | 2.46 | 0.00 |
| Xe5 | 1 | 0.941 0.789 0.741 | 8 | 7.983 | +0.017 | 56.62 | 2.38 | 0.00 |
| Xe6 | 1 | 0.641 0.161 0.261 | 8 | 7.980 | +0.020 | 57.35 | 2.39 | 0.00 |
| Xe7 | 1 | 0.444 0.552 0.747 | 8 | 7.985 | +0.015 | 57.33 | 2.39 | 0.00 |
| Xe8 | 1 | 0.137 0.416 0.268 | 8 | 7.978 | +0.022 | 55.73 | 2.37 | 0.00 |
| Xe9 | 1 | 0.290 0.884 0.906 | 8 | 7.983 | +0.017 | 62.94 | 2.47 | 0.00 |
| Xe10 | 1 | 0.138 0.923 0.255 | 8 | 7.987 | +0.013 | 58.62 | 2.41 | 0.00 |
| Xe11 | 1 | 0.444 0.052 0.738 | 8 | 7.978 | +0.022 | 55.97 | 2.37 | 0.00 |
| Xe12 | 1 | 0.483 0.852 0.091 | 8 | 7.987 | +0.013 | 65.72 | 2.50 | 0.00 |
| O1 | 1 | 0.612 0.180 0.008 | 6 | 6.008 | -0.008 | 18.50 | 1.64 | +0.58 |
| O2 | 1 | 0.906 0.617 0.401 | 6 | 7.043 | -1.043 | 18.14 | 1.63 | 0.00 |
| O3 | 1 | 0.920 0.659 0.526 | 6 | 7.257 | -1.257 | 11.91 | 1.42 | 0.00 |
| O4 | 1 | 0.664 0.476 0.479 | 6 | 7.258 | -1.258 | 12.09 | 1.42 | 0.00 |
| O5 | 1 | 0.968 0.041 0.093 | 6 | 6.007 | -0.007 | 22.88 | 1.76 | +0.58 |
| O6 | 1 | 0.681 0.518 0.604 | 6 | 7.043 | -1.043 | 18.39 | 1.64 | 0.00 |
| O7 | 1 | 0.750 0.132 0.877 | 6 | 6.010 | -0.010 | 18.43 | 1.64 | +0.58 |
| O8 | 1 | 0.904 0.951 0.401 | 6 | 7.043 | -1.043 | 18.47 | 1.64 | 0.00 |
| O9 | 1 | 0.920 0.992 0.526 | 6 | 7.258 | -1.258 | 12.09 | 1.42 | 0.00 |
| O10 | 1 | 0.664 0.810 0.479 | 6 | 7.257 | -1.257 | 11.92 | 1.42 | 0.00 |
| O11 | 1 | 0.631 0.314 0.006 | 6 | 6.006 | -0.006 | 19.00 | 1.66 | +0.58 |
| O12 | 1 | 0.678 0.852 0.604 | 6 | 7.043 | -1.043 | 18.11 | 1.63 | 0.00 |
| O13 | 1 | 0.930 0.167 0.117 | 6 | 6.012 | -0.012 | 19.95 | 1.68 | +0.58 |
| O14 | 1 | 0.906 0.284 0.401 | 6 | 7.043 | -1.043 | 18.08 | 1.63 | 0.00 |
| O15 | 1 | 0.920 0.325 0.526 | 6 | 7.257 | -1.257 | 11.98 | 1.42 | 0.00 |
| O16 | 1 | 0.664 0.143 0.479 | 6 | 7.257 | -1.257 | 11.96 | 1.42 | 0.00 |
| O17 | 1 | 0.785 0.007 0.888 | 6 | 6.014 | -0.014 | 20.09 | 1.69 | +0.58 |
| O18 | 1 | 0.679 0.185 0.604 | 6 | 7.043 | -1.043 | 18.42 | 1.64 | 0.00 |
| O19 | 1 | 0.180 0.246 0.006 | 6 | 6.006 | -0.006 | 18.17 | 1.63 | -0.58 |
| O20 | 1 | 0.405 0.617 0.401 | 6 | 7.043 | -1.043 | 18.19 | 1.63 | 0.00 |
| O21 | 1 | 0.420 0.659 0.526 | 6 | 7.258 | -1.258 | 12.08 | 1.42 | 0.00 |
| O22 | 1 | 0.164 0.477 0.479 | 6 | 7.257 | -1.257 | 11.87 | 1.41 | 0.00 |
| O23 | 1 | 0.393 0.292 0.129 | 6 | 6.011 | -0.011 | 18.86 | 1.65 | -0.58 |
| O24 | 1 | 0.177 0.518 0.604 | 6 | 7.043 | -1.043 | 18.35 | 1.64 | 0.00 |
| O25 | 1 | 0.369 0.324 0.885 | 6 | 6.011 | -0.011 | 19.35 | 1.67 | +0.58 |
| O26 | 1 | 0.407 0.951 0.401 | 6 | 7.042 | -1.042 | 18.48 | 1.64 | 0.00 |
| O27 | 1 | 0.420 0.992 0.526 | 6 | 7.257 | -1.257 | 11.88 | 1.42 | 0.00 |
| O28 | 1 | 0.164 0.810 0.479 | 6 | 7.258 | -1.258 | 12.09 | 1.42 | 0.00 |
| O29 | 1 | 0.040 0.246 0.975 | 6 | 6.007 | -0.007 | 18.76 | 1.65 | -0.58 |
| O30 | 1 | 0.179 0.852 0.604 | 6 | 7.044 | -1.044 | 18.19 | 1.63 | 0.00 |
| O31 | 1 | 0.434 0.422 0.128 | 6 | 6.013 | -0.013 | 20.44 | 1.70 | -0.58 |
| O32 | 1 | 0.405 0.284 0.401 | 6 | 7.043 | -1.043 | 18.19 | 1.63 | 0.00 |
| O33 | 1 | 0.420 0.326 0.526 | 6 | 7.258 | -1.258 | 12.06 | 1.42 | 0.00 |
| O34 | 1 | 0.164 0.143 0.479 | 6 | 7.258 | -1.258 | 12.05 | 1.42 | 0.00 |
| O35 | 1 | 0.296 0.442 0.902 | 6 | 6.009 | -0.009 | 21.71 | 1.73 | +0.58 |
| O36 | 1 | 0.179 0.185 0.604 | 6 | 7.043 | -1.043 | 18.32 | 1.64 | 0.00 |

For an error bar the charges were found again in r²SCAN with lighter settings: 500 eV, a 2×1×1 mesh, a grid of 90×108×256 points and no rVV10.

```
* Integrated atomic properties
# Integrable properties 1 to 4
# Id   cp   ncp   Name  Z   mult     Volume            Pop             Lap          electrons
  1    1    1      O    8   --   1.24972891E+02  8.00963074E+00 -3.30528873E-01  6.00821369E+00
  2    2    2      O    8   --   1.22485003E+02  8.95855517E+00  3.04750187E-02  7.03745023E+00
  3    3    3      O    8   --   8.06085463E+01  9.24501931E+00  8.80723592E-02  7.25698273E+00
  4    4    4      O    8   --   8.18088373E+01  9.16918020E+00  1.72108792E-01  7.25763771E+00
  5    5    5      O    8   --   1.53529421E+02  7.98333488E+00  1.25832043E-01  6.00590107E+00
  6    6    6      O    8   --   1.23979458E+02  9.00243855E+00  3.52416476E-01  7.03709192E+00
  7    7    7      O    8   --   1.24917939E+02  7.91271937E+00 -2.88578823E-01  6.01169356E+00
  8    8    8      O    8   --   1.24611294E+02  8.96625708E+00  6.13923127E-02  7.03713260E+00
  9    9    9      O    8   --   8.18142831E+01  9.25708988E+00  1.61180293E-01  7.25734507E+00
  10   10   10     O    8   --   8.06651132E+01  9.16771679E+00  2.12115920E-01  7.25691666E+00
  11   11   11     O    8   --   1.28173649E+02  8.01056702E+00  3.62503345E-01  6.00624992E+00
  12   12   12     O    8   --   1.22225862E+02  9.04837680E+00  2.03342512E-01  7.03730528E+00
  13   13   13     O    8   --   1.34217242E+02  8.07280460E+00 -5.55442308E-01  6.01032809E+00
  14   14   14     O    8   --   1.22004136E+02  8.96118945E+00  1.21403824E-02  7.03754382E+00
  15   15   15     O    8   --   8.10706928E+01  9.27104768E+00  4.87735515E-02  7.25676849E+00
  16   16   16     O    8   --   8.09971112E+01  9.16781545E+00  2.82607589E-01  7.25737125E+00
  17   17   17     O    8   --   1.35381382E+02  7.93483779E+00  1.87674841E-01  6.01415459E+00
  18   18   18     O    8   --   1.24231564E+02  9.05066565E+00  1.12955668E-01  7.03709754E+00
  19   19   19     O    8   --   1.22868311E+02  7.93312731E+00 -3.28154604E-02  6.00821287E+00
  20   20   20     O    8   --   1.22729265E+02  8.96612577E+00 -7.46414665E-03  7.03767542E+00
  21   21   21     O    8   --   8.17544046E+01  9.28986317E+00  2.00176137E-01  7.25757501E+00
  22   22   22     O    8   --   8.01719850E+01  9.17099203E+00  1.72896712E-01  7.25698265E+00
  23   23   23     O    8   --   1.27406912E+02  7.94833169E+00  2.76991357E-01  6.01235997E+00
  24   24   24     O    8   --   1.23689141E+02  9.05649171E+00 -5.83513829E-02  7.03648387E+00
  25   25   25     O    8   --   1.30535696E+02  7.99120461E+00  9.22600137E-04  6.01003622E+00
  26   26   26     O    8   --   1.24686665E+02  8.95251502E+00 -4.15214219E-03  7.03645314E+00
  27   27   27     O    8   --   8.03086208E+01  9.24547408E+00  6.63352893E-02  7.25689814E+00
  28   28   28     O    8   --   8.17597734E+01  9.16590000E+00  2.63119125E-01  7.25751409E+00
  29   29   29     O    8   --   1.27087443E+02  7.91229117E+00  1.22980422E-02  6.00573428E+00
  30   30   30     O    8   --   1.22777678E+02  9.03382206E+00  2.36340265E-01  7.03757427E+00
  31   31   31     O    8   --   1.37643661E+02  7.99422096E+00 -4.88957128E-01  6.01253676E+00
  32   32   32     O    8   --   1.22773434E+02  8.96919842E+00  2.77656634E-02  7.03770034E+00
  33   33   33     O    8   --   8.15782796E+01  9.26758056E+00  1.82088550E-01  7.25744682E+00
  34   34   34     O    8   --   8.15120845E+01  9.16915975E+00  1.80405591E-01  7.25771373E+00
  35   35   35     O    8   --   1.46194473E+02  7.96823023E+00 -1.14503951E-01  6.00844557E+00
  36   36   36     O    8   --   1.23627378E+02  9.03135182E+00  2.40423513E-01  7.03737779E+00
  37   37   37     Ti   22  --   4.96617297E+01  1.92777583E+01 -3.01152977E-01  9.71267622E+00
  38   38   38     Ti   22  --   4.96541830E+01  1.92375609E+01 -2.61671983E-01  9.71267434E+00
  39   39   39     Ti   22  --   4.96942124E+01  1.91689142E+01 -2.31454879E-01  9.71298737E+00
  40   40   40     Ti   22  --   4.97116328E+01  1.93028401E+01 -3.14060487E-01  9.71268175E+00
  41   41   41     Ti   22  --   4.97554053E+01  1.92591088E+01 -3.17573061E-01  9.71284724E+00
  42   42   42     Ti   22  --   4.97123711E+01  1.93626869E+01 -3.28874669E-01  9.71272764E+00
  43   43   43     Ti   22  --   4.96997645E+01  1.92181680E+01 -2.49716665E-01  9.71286228E+00
  44   44   44     Ti   22  --   4.96004700E+01  1.91678214E+01 -2.95125257E-01  9.71230993E+00
  45   45   45     Ti   22  --   4.96385991E+01  1.92765755E+01 -3.07370912E-01  9.71267943E+00
  46   46   46     Ti   22  --   4.97443308E+01  1.92702785E+01 -2.44925431E-01  9.71297265E+00
  47   47   47     Ti   22  --   4.97567013E+01  1.91638427E+01 -2.25497756E-01  9.71306948E+00
  48   48   48     Ti   22  --   4.97488136E+01  1.94741272E+01 -9.82442635E-01  9.71302569E+00
  49   49   49     Xe   54  --   4.00506822E+02  5.01411625E+01  3.25886254E-01  7.98290020E+00
  50   50   50     Xe   54  --   3.86098622E+02  5.09070612E+01 -2.60949646E-01  7.98317945E+00
  51   51   51     Xe   54  --   4.27373105E+02  5.06404876E+01 -3.12476821E-01  7.98415343E+00
  52   52   52     Xe   54  --   4.21731408E+02  5.16251665E+01  3.77216324E-01  7.98490231E+00
  53   53   53     Xe   54  --   3.82097800E+02  5.10829093E+01 -3.68119919E-02  7.98296237E+00
  54   54   54     Xe   54  --   3.86865144E+02  5.08550266E+01  2.65714946E-01  7.98008626E+00
  55   55   55     Xe   54  --   3.86653154E+02  5.18241680E+01  5.36609329E-01  7.98504111E+00
  56   56   56     Xe   54  --   3.75902306E+02  5.26569860E+01  8.78090194E-02  7.97824320E+00
  57   57   57     Xe   54  --   4.25217080E+02  5.27380338E+01  3.70936621E-02  7.98441898E+00
  58   58   58     Xe   54  --   3.95384198E+02  5.05759288E+01  2.90213362E-01  7.98690869E+00
  59   59   59     Xe   54  --   3.77244888E+02  5.33167951E+01  2.92896450E-02  7.97754149E+00
  60   60   60     Xe   54  --   4.43595964E+02  5.21657755E+01 -1.33350124E-02  7.98789781E+00
  61    --   --    ??   --  --   5.16416324E-01  3.27151390E-04  3.41047908E-01  3.28718053E-04
------------------------------------------------------------------------------------------------
  Sum                            9.45236475E+03  1.16396464E+03  3.81777943E-12  4.55999983E+02
```

critic2 took 10.7 s, reading the grids included, with 16 threads (AMD EPYC).

Then they were found with those settings in the hybrid HSE06.

```
       N       E                     dE             d eps       ncg     rms          rms(c)
DAV:   1    -0.508333942756E+03   -0.50833E+03   -0.11733E+01  3488   0.211E+01    0.717E+00
DAV:   2    -0.508219354105E+03    0.11459E+00   -0.76934E-01  4064   0.499E+00    0.554E+00
DAV:   3    -0.508131825267E+03    0.87529E-01   -0.30683E-01  4208   0.300E+00    0.426E+00
DAV:   4    -0.508126954147E+03    0.48711E-02   -0.58687E-02  3832   0.131E+00    0.323E+00
DAV:   5    -0.508113276534E+03    0.13678E-01   -0.20884E-02  3472   0.633E-01    0.238E+00
DAV:   6    -0.508109222522E+03    0.40540E-02   -0.11672E-02  2952   0.414E-01    0.175E+00
DAV:   7    -0.508107688668E+03    0.15339E-02   -0.26497E-03  1864   0.314E-01    0.131E+00
DAV:   8    -0.508106686990E+03    0.10017E-02   -0.20228E-03  1784   0.271E-01    0.975E-01
DAV:   9    -0.508106211260E+03    0.47573E-03   -0.15075E-03  1592   0.278E-01    0.726E-01
DAV:  10    -0.508105939890E+03    0.27137E-03   -0.10958E-03  1360   0.236E-01    0.539E-01
DAV:  11    -0.508105776683E+03    0.16321E-03   -0.91745E-04  1360   0.265E-01    0.399E-01
DAV:  12    -0.508105675004E+03    0.10168E-03   -0.88204E-04  1336   0.214E-01    0.293E-01
DAV:  13    -0.508105602173E+03    0.72831E-04   -0.70560E-04  1336   0.234E-01    0.215E-01
DAV:  14    -0.508105544741E+03    0.57432E-04   -0.63337E-04  1312   0.182E-01
   1 F= -.50810554E+03 E0= -.50810554E+03  d E =-.642335E-41  mag=     4.0000
```

```
* Integrated atomic properties
# Integrable properties 1 to 4
# Id   cp   ncp   Name  Z   mult     Volume            Pop             Lap          electrons
  1    1    1      O    8   --   1.25054931E+02  8.00962385E+00 -2.86720989E-01  6.00689612E+00
  2    2    2      O    8   --   1.23295389E+02  8.99611572E+00  4.01491151E-02  7.07578376E+00
  3    3    3      O    8   --   8.07476256E+01  9.28067143E+00  1.02829298E-01  7.29321206E+00
  4    4    4      O    8   --   8.19049471E+01  9.20494375E+00  1.80514054E-01  7.29397193E+00
  5    5    5      O    8   --   1.54322531E+02  7.98460023E+00  1.49387953E-01  6.00625852E+00
  6    6    6      O    8   --   1.24768682E+02  9.03977273E+00  3.60609747E-01  7.07526078E+00
  7    7    7      O    8   --   1.25130746E+02  7.91220031E+00 -2.79467869E-01  6.00960962E+00
  8    8    8      O    8   --   1.25405889E+02  9.00372245E+00  6.61899055E-02  7.07540636E+00
  9    9    9      O    8   --   8.19040528E+01  9.29270859E+00  1.87490639E-01  7.29358032E+00
  10   10   10     O    8   --   8.08010175E+01  9.20345063E+00  2.19071084E-01  7.29318800E+00
  11   11   11     O    8   --   1.28311553E+02  8.01035912E+00  3.63909227E-01  6.00473592E+00
  12   12   12     O    8   --   1.23037736E+02  9.08581206E+00  1.94372986E-01  7.07556559E+00
  13   13   13     O    8   --   1.34541208E+02  8.07212231E+00 -5.74604537E-01  6.00891918E+00
  14   14   14     O    8   --   1.22804462E+02  8.99871672E+00  2.33907893E-02  7.07585412E+00
  15   15   15     O    8   --   8.11871963E+01  9.30668815E+00  6.88507163E-02  7.29300011E+00
  16   16   16     O    8   --   8.11233413E+01  9.20354265E+00  2.88552357E-01  7.29363894E+00
  17   17   17     O    8   --   1.35787276E+02  7.93510252E+00  2.30462452E-01  6.01275370E+00
  18   18   18     O    8   --   1.25039694E+02  9.08801383E+00  1.14687308E-01  7.07531004E+00
  19   19   19     O    8   --   1.22929144E+02  7.93351298E+00 -3.85497199E-02  6.00757903E+00
  20   20   20     O    8   --   1.23541043E+02  9.00367808E+00 -1.14576231E-02  7.07602472E+00
  21   21   21     O    8   --   8.18566953E+01  9.32550033E+00  2.12224766E-01  7.29383721E+00
  22   22   22     O    8   --   8.03272517E+01  9.20674988E+00  2.13650707E-01  7.29327712E+00
  23   23   23     O    8   --   1.27690759E+02  7.94800046E+00  2.76082261E-01  6.01045838E+00
  24   24   24     O    8   --   1.24477349E+02  9.09380175E+00 -3.64448112E-02  7.07464754E+00
  25   25   25     O    8   --   1.30848633E+02  7.99094172E+00  2.45933883E-02  6.00888017E+00
  26   26   26     O    8   --   1.25476881E+02  8.98996041E+00  2.20920645E-02  7.07470425E+00
  27   27   27     O    8   --   8.04517677E+01  9.28108143E+00  1.23363951E-01  7.29309947E+00
  28   28   28     O    8   --   8.18593395E+01  9.20166202E+00  2.66205688E-01  7.29381741E+00
  29   29   29     O    8   --   1.27166663E+02  7.91212603E+00  7.34251547E-03  6.00442362E+00
  30   30   30     O    8   --   1.23595907E+02  9.07122530E+00  2.50287658E-01  7.07581366E+00
  31   31   31     O    8   --   1.38113037E+02  7.99456309E+00 -5.19184932E-01  6.01114974E+00
  32   32   32     O    8   --   1.23575437E+02  9.00672814E+00  4.56930342E-02  7.07601295E+00
  33   33   33     O    8   --   8.16905449E+01  9.30324201E+00  1.98757984E-01  7.29371285E+00
  34   34   34     O    8   --   8.16276089E+01  9.20493367E+00  1.94831337E-01  7.29403199E+00
  35   35   35     O    8   --   1.46853470E+02  7.96925644E+00 -1.39806571E-01  6.00835953E+00
  36   36   36     O    8   --   1.24428066E+02  9.06867771E+00  2.29864000E-01  7.07555822E+00
  37   37   37     Ti   22  --   4.90306506E+01  1.92037899E+01 -3.05383115E-01  9.64022015E+00
  38   38   38     Ti   22  --   4.90236160E+01  1.91635035E+01 -2.87876311E-01  9.64016721E+00
  39   39   39     Ti   22  --   4.90626812E+01  1.90949138E+01 -2.35669184E-01  9.64053383E+00
  40   40   40     Ti   22  --   4.90777743E+01  1.92288846E+01 -3.37983196E-01  9.64022070E+00
  41   41   41     Ti   22  --   4.91200468E+01  1.91851524E+01 -3.24762964E-01  9.64041177E+00
  42   42   42     Ti   22  --   4.90786333E+01  1.92886953E+01 -3.60369837E-01  9.64025202E+00
  43   43   43     Ti   22  --   4.90667228E+01  1.91441922E+01 -2.52965115E-01  9.64041436E+00
  44   44   44     Ti   22  --   4.89719567E+01  1.90937756E+01 -3.02233582E-01  9.63981238E+00
  45   45   45     Ti   22  --   4.90086254E+01  1.92026088E+01 -3.20454986E-01  9.64024525E+00
  46   46   46     Ti   22  --   4.91092555E+01  1.91963062E+01 -2.68283633E-01  9.64050562E+00
  47   47   47     Ti   22  --   4.91219610E+01  1.90898886E+01 -2.80494768E-01  9.64063751E+00
  48   48   48     Ti   22  --   4.91138473E+01  1.94001091E+01 -1.02477694E+00  9.64056097E+00
  49   49   49     Xe   54  --   4.00084379E+02  5.01423452E+01  3.28312588E-01  7.98304710E+00
  50   50   50     Xe   54  --   3.85627978E+02  5.09081855E+01 -2.64822778E-01  7.98322155E+00
  51   51   51     Xe   54  --   4.26517070E+02  5.06409083E+01 -3.42669971E-01  7.98128504E+00
  52   52   52     Xe   54  --   4.20827746E+02  5.16254266E+01  3.79053610E-01  7.98186758E+00
  53   53   53     Xe   54  --   3.81637972E+02  5.10840302E+01 -5.58404801E-02  7.98324215E+00
  54   54   54     Xe   54  --   3.86312452E+02  5.08562561E+01  2.31926320E-01  7.98015316E+00
  55   55   55     Xe   54  --   3.86307762E+02  5.18250803E+01  5.36923233E-01  7.98514258E+00
  56   56   56     Xe   54  --   3.75276170E+02  5.26578618E+01  9.55247128E-02  7.97834126E+00
  57   57   57     Xe   54  --   4.24295717E+02  5.27383273E+01 -1.85549896E-02  7.98160564E+00
  58   58   58     Xe   54  --   3.95088981E+02  5.05770050E+01  2.80889246E-01  7.98682464E+00
  59   59   59     Xe   54  --   3.76668321E+02  5.33177845E+01 -7.08056045E-03  7.97787759E+00
  60   60   60     Xe   54  --   4.42497217E+02  5.21657021E+01  8.38472987E-02  7.98439186E+00
  61    --   --    ??   --  --   2.67996691E-01  3.78544574E-04 -2.84935217E-02  3.77543408E-04
  62    --   --    ??   --  --   4.91343527E-01  2.91387439E-04  3.13018990E-01  2.90645927E-04
------------------------------------------------------------------------------------------------
  Sum                            9.45236475E+03  1.16396521E+03 -9.39770484E-12  4.55999983E+02
```

The error bar is the root of the sum of the squares of the two changes in each element's mean. It covers the settings and the choice between these two functionals, and not the choice of how to divide space.

| Element | First run (e) | Lighter settings (e) | HSE06 (e) | ± |
| --- | --- | --- | --- | --- |
| Ti | +2.293 | +2.287 | +2.360 | 0.073 |
| Xe | +0.017 | +0.017 | +0.018 | 0.001 |
| O | -0.770 | -0.768 | -0.792 | 0.025 |

Hirshfeld's rule divides space otherwise. It shares the density at each point among the atoms in proportion to their free, neutral densities, and usually gives smaller charges. Here it was applied to the smooth valence density of the first run.

```
* Integrated atomic properties
# Integrable properties 1 to 4
# Id   cp   ncp   Name  Z   mult     Volume            Pop             Lap          electrons
  1    1    1      O    8   --   1.25738275E+02  8.00403389E+00 -8.65013653E-03  6.00619168E+00
  2    2    2      O    8   --   7.34988650E+01  8.30829217E+00 -1.93651831E+00  6.32240234E+00
  3    3    3      O    8   --   4.90789663E+01  8.28034189E+00 -2.63915746E+00  6.30713604E+00
  4    4    4      O    8   --   4.92649725E+01  8.28795640E+00 -2.64184108E+00  6.30704528E+00
  5    5    5      O    8   --   1.53803915E+02  7.99137990E+00 -2.80337589E-02  6.00713468E+00
  6    6    6      O    8   --   7.46916555E+01  8.28167175E+00 -1.93636691E+00  6.32181404E+00
  7    7    7      O    8   --   1.25539573E+02  8.01513779E+00 -4.43121612E-02  6.00760515E+00
  8    8    8      O    8   --   7.49788828E+01  8.28644121E+00 -1.93165138E+00  6.32173627E+00
  9    9    9      O    8   --   4.92600163E+01  8.27824270E+00 -2.64086706E+00  6.30701192E+00
  10   10   10     O    8   --   4.91006776E+01  8.28442048E+00 -2.63990799E+00  6.30713821E+00
  11   11   11     O    8   --   1.28817830E+02  8.10684003E+00 -3.54365119E-02  6.00580516E+00
  12   12   12     O    8   --   7.34239475E+01  8.31236639E+00 -1.94151039E+00  6.32240169E+00
  13   13   13     O    8   --   1.35959789E+02  7.97871353E+00 -3.55580682E-02  6.00970305E+00
  14   14   14     O    8   --   7.35088168E+01  8.31602484E+00 -1.93736578E+00  6.32236879E+00
  15   15   15     O    8   --   4.91435586E+01  8.27436058E+00 -2.63885295E+00  6.30705618E+00
  16   16   16     O    8   --   4.91398512E+01  8.28886917E+00 -2.64086044E+00  6.30708059E+00
  17   17   17     O    8   --   1.34867308E+02  8.03960422E+00 -5.07426705E-02  6.01195651E+00
  18   18   18     O    8   --   7.45069163E+01  8.30185114E+00 -1.93883948E+00  6.32188103E+00
  19   19   19     O    8   --   1.24100194E+02  7.97738358E+00 -2.63401617E-02  6.00514116E+00
  20   20   20     O    8   --   7.36223220E+01  8.29510978E+00 -1.93508874E+00  6.32245217E+00
  21   21   21     O    8   --   4.92736074E+01  8.27135067E+00 -2.63935311E+00  6.30713734E+00
  22   22   22     O    8   --   4.90192535E+01  8.28108543E+00 -2.63880386E+00  6.30716786E+00
  23   23   23     O    8   --   1.28383944E+02  7.98399799E+00 -3.73849068E-02  6.00844420E+00
  24   24   24     O    8   --   7.45809994E+01  8.32398867E+00 -1.94236701E+00  6.32155037E+00
  25   25   25     O    8   --   1.31154792E+02  8.02003361E+00 -3.84665087E-02  6.00913641E+00
  26   26   26     O    8   --   7.50463532E+01  8.33646923E+00 -1.93804424E+00  6.32138105E+00
  27   27   27     O    8   --   4.90335016E+01  8.28220043E+00 -2.63995711E+00  6.30713641E+00
  28   28   28     O    8   --   4.92793888E+01  8.29608400E+00 -2.64322511E+00  6.30712209E+00
  29   29   29     O    8   --   1.26490596E+02  7.98861444E+00 -2.50410065E-02  6.00600058E+00
  30   30   30     O    8   --   7.37006800E+01  8.29604969E+00 -1.93895643E+00  6.32244181E+00
  31   31   31     O    8   --   1.37101949E+02  8.08324188E+00 -5.74681795E-02  6.01045131E+00
  32   32   32     O    8   --   7.38566997E+01  8.29222259E+00 -1.93358874E+00  6.32232804E+00
  33   33   33     O    8   --   4.92656007E+01  8.27399300E+00 -2.63976542E+00  6.30716161E+00
  34   34   34     O    8   --   4.92411530E+01  8.28851965E+00 -2.64188933E+00  6.30707931E+00
  35   35   35     O    8   --   1.46318135E+02  8.01993126E+00 -3.40758374E-02  6.00902615E+00
  36   36   36     O    8   --   7.41765009E+01  8.29034330E+00 -1.93784369E+00  6.32208622E+00
  37   37   37     Ti   22  --   1.40472884E+02  2.06348269E+01  4.64553815E+00  1.14096674E+01
  38   38   38     Ti   22  --   1.39731677E+02  2.10882668E+01  4.64003355E+00  1.14105757E+01
  39   39   39     Ti   22  --   1.40521895E+02  2.05780826E+01  4.64796552E+00  1.14098520E+01
  40   40   40     Ti   22  --   1.41560443E+02  2.11603212E+01  4.63477803E+00  1.14087801E+01
  41   41   41     Ti   22  --   1.42589030E+02  2.06577734E+01  4.64063995E+00  1.14074813E+01
  42   42   42     Ti   22  --   1.41297403E+02  2.11719712E+01  4.63421912E+00  1.14086052E+01
  43   43   43     Ti   22  --   1.40793450E+02  2.06081312E+01  4.64669935E+00  1.14093699E+01
  44   44   44     Ti   22  --   1.40088574E+02  2.11857376E+01  4.63632599E+00  1.14107125E+01
  45   45   45     Ti   22  --   1.40445370E+02  2.06084321E+01  4.64706171E+00  1.14102062E+01
  46   46   46     Ti   22  --   1.41613861E+02  2.10414637E+01  4.63814219E+00  1.14086771E+01
  47   47   47     Ti   22  --   1.42118945E+02  2.06050303E+01  4.64290979E+00  1.14077041E+01
  48   48   48     Ti   22  --   1.41588186E+02  2.11587610E+01  4.63453087E+00  1.14083298E+01
  49   49   49     Xe   54  --   3.84219285E+02  5.14930362E+01 -6.06324082E-02  7.94249425E+00
  50   50   50     Xe   54  --   3.71423650E+02  5.30453674E+01 -7.96928260E-02  7.93663363E+00
  51   51   51     Xe   54  --   4.25742213E+02  5.33037696E+01  5.55646632E-02  7.98422308E+00
  52   52   52     Xe   54  --   4.20200136E+02  5.27887204E+01  6.27181614E-02  7.98536849E+00
  53   53   53     Xe   54  --   3.67528209E+02  5.20611467E+01 -7.99103101E-02  7.93601067E+00
  54   54   54     Xe   54  --   3.71928278E+02  5.21684271E+01 -5.52280449E-02  7.93812115E+00
  55   55   55     Xe   54  --   3.70688555E+02  5.28099247E+01 -6.42259878E-02  7.94549789E+00
  56   56   56     Xe   54  --   3.62248986E+02  5.60475257E+01 -7.32975451E-02  7.92714897E+00
  57   57   57     Xe   54  --   4.24011023E+02  5.22396632E+01  6.24238714E-02  7.98487147E+00
  58   58   58     Xe   54  --   3.78935649E+02  5.24851762E+01 -6.87196207E-02  7.94849393E+00
  59   59   59     Xe   54  --   3.64152834E+02  5.30573986E+01 -7.11209124E-02  7.92794397E+00
  60   60   60     Xe   54  --   4.40494728E+02  5.47223237E+01  3.74086843E-02  7.98651893E+00
------------------------------------------------------------------------------------------------
  Sum                            9.45236475E+03  1.18195844E+03 -6.70047275E-10  4.56000000E+02
```

critic2 took 24.9 s, reading the grids included, with 16 threads (AMD EPYC).

| Element | Valence | Mean N | Hirshfeld charge (e) | Bader charge (e) |
| --- | --- | --- | --- | --- |
| Ti | 12 | 11.409 | +0.591 | +2.293 |
| Xe | 8 | 7.954 | +0.046 | +0.017 |
| O | 6 | 6.212 | -0.212 | -0.770 |

The nominal charges are oxidation states that were assumed with the composition, and not calculated, so they need not be this structure's. Against them the mean Bader charges are Ti +2.29 for +4 (57%), Xe +0.02 for +2 (1%) and O -0.77 for -2 (38%).

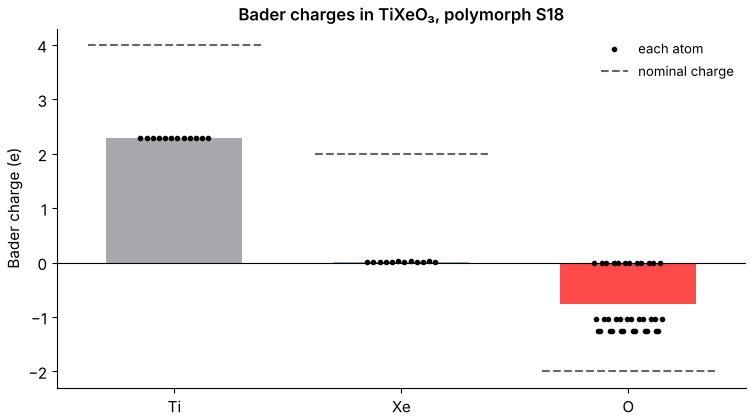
The Bader charge of each atom (dots) and each element's mean (bars), with the assumed nominal charges (dashed).

Neighbours are pairs with no third atom in the sphere that they span, and within 1.2 times either atom's nearest distance, with each distance scaled by the two covalent radii. A contact with under a fifth of the density of the densest one between the same elements is left out, as is one whose line dips twice. Along each pair's straight line the density of all electrons was interpolated, and its least value found. That lies close to the bond critical point of an unbent bond. It is low where closed shells touch, and higher where electrons are shared. Its place divides the distance into two radii.

| Pair | Distance (Å) | In the cell | Least density (e/Å³) | First radius (Å) | Second radius (Å) |
| --- | --- | --- | --- | --- | --- |
| O19–O29 | 1.208 | 1 | 3.737 | 0.60 | 0.60 |
| O1–O11 | 1.209 | 1 | 3.731 | 0.60 | 0.60 |
| O13–O5 | 1.209 | 1 | 3.731 | 0.60 | 0.60 |
| O17–O7 | 1.209 | 1 | 3.730 | 0.60 | 0.60 |
| O23–O31 | 1.209 | 1 | 3.728 | 0.60 | 0.60 |
| O25–O35 | 1.209 | 1 | 3.732 | 0.60 | 0.60 |
| Ti1–O12 | 1.812 | 1 | 1.044 | 0.92 | 0.89 |
| Ti2–O2 | 1.812 | 1 | 1.043 | 0.92 | 0.89 |
| Ti3–O12 | 1.812 | 1 | 1.044 | 0.92 | 0.89 |
| Ti4–O2 | 1.812 | 1 | 1.044 | 0.92 | 0.89 |
| Ti6–O14 | 1.812 | 1 | 1.044 | 0.92 | 0.89 |
| Ti7–O30 | 1.812 | 1 | 1.044 | 0.92 | 0.89 |
| Ti8–O20 | 1.812 | 1 | 1.043 | 0.92 | 0.89 |
| Ti9–O30 | 1.812 | 1 | 1.043 | 0.92 | 0.89 |
| Ti10–O20 | 1.812 | 1 | 1.044 | 0.92 | 0.89 |
| Ti11–O36 | 1.812 | 1 | 1.043 | 0.92 | 0.89 |
| Ti12–O32 | 1.812 | 1 | 1.044 | 0.92 | 0.89 |
| Ti1–O6 | 1.813 | 1 | 1.041 | 0.92 | 0.89 |
| Ti2–O14 | 1.813 | 1 | 1.043 | 0.92 | 0.89 |
| Ti3–O18 | 1.813 | 1 | 1.042 | 0.92 | 0.89 |
| Ti4–O8 | 1.813 | 1 | 1.041 | 0.92 | 0.89 |
| Ti5–O6 | 1.813 | 1 | 1.042 | 0.92 | 0.89 |
| Ti5–O18 | 1.813 | 1 | 1.043 | 0.92 | 0.89 |
| Ti6–O8 | 1.813 | 1 | 1.041 | 0.92 | 0.89 |
| Ti7–O24 | 1.813 | 1 | 1.042 | 0.92 | 0.89 |
| Ti8–O32 | 1.813 | 1 | 1.042 | 0.92 | 0.89 |
| Ti9–O36 | 1.813 | 1 | 1.042 | 0.92 | 0.89 |
| Ti10–O26 | 1.813 | 1 | 1.041 | 0.92 | 0.89 |
| Ti11–O24 | 1.813 | 1 | 1.042 | 0.92 | 0.89 |
| Ti12–O26 | 1.813 | 1 | 1.041 | 0.92 | 0.89 |
| Ti2–O22 | 1.950 | 1 | 0.720 | 0.97 | 0.97 |
| Ti7–O3 | 1.950 | 1 | 0.720 | 0.97 | 0.97 |
| Ti10–O10 | 1.950 | 1 | 0.720 | 0.97 | 0.97 |
| Ti11–O15 | 1.950 | 1 | 0.720 | 0.97 | 0.97 |
| Ti1–O3 | 1.951 | 1 | 0.719 | 0.98 | 0.98 |
| Ti1–O21 | 1.951 | 1 | 0.719 | 0.98 | 0.98 |
| Ti2–O4 | 1.951 | 1 | 0.719 | 0.98 | 0.98 |
| Ti3–O27 | 1.951 | 1 | 0.719 | 0.98 | 0.98 |
| Ti3–O9 | 1.951 | 1 | 0.718 | 0.98 | 0.98 |
| Ti4–O10 | 1.951 | 1 | 0.719 | 0.98 | 0.98 |
| Ti4–O28 | 1.951 | 1 | 0.718 | 0.98 | 0.98 |
| Ti5–O33 | 1.951 | 1 | 0.718 | 0.98 | 0.98 |
| Ti5–O15 | 1.951 | 1 | 0.719 | 0.98 | 0.98 |
| Ti6–O34 | 1.951 | 1 | 0.718 | 0.98 | 0.98 |
| Ti6–O16 | 1.951 | 1 | 0.718 | 0.98 | 0.98 |
| Ti7–O21 | 1.951 | 1 | 0.719 | 0.98 | 0.98 |
| Ti8–O22 | 1.951 | 1 | 0.719 | 0.98 | 0.98 |
| Ti8–O4 | 1.951 | 1 | 0.718 | 0.98 | 0.98 |
| Ti9–O27 | 1.951 | 1 | 0.718 | 0.98 | 0.98 |
| Ti9–O9 | 1.951 | 1 | 0.718 | 0.98 | 0.98 |
| Ti10–O28 | 1.951 | 1 | 0.719 | 0.98 | 0.98 |
| Ti11–O33 | 1.951 | 1 | 0.719 | 0.98 | 0.98 |
| Ti12–O16 | 1.951 | 1 | 0.719 | 0.98 | 0.98 |
| Ti12–O34 | 1.951 | 1 | 0.719 | 0.98 | 0.98 |
| Ti12–O27 | 2.189 | 1 | 0.399 | 1.07 | 1.12 |
| Ti7–O22 | 2.190 | 1 | 0.398 | 1.07 | 1.12 |
| Ti8–O33 | 2.190 | 1 | 0.398 | 1.07 | 1.12 |
| Ti9–O34 | 2.190 | 1 | 0.398 | 1.07 | 1.12 |
| Ti10–O27 | 2.190 | 1 | 0.398 | 1.07 | 1.12 |
| Ti11–O22 | 2.190 | 1 | 0.398 | 1.07 | 1.12 |
| Ti1–O10 | 2.191 | 1 | 0.397 | 1.07 | 1.12 |
| Ti4–O3 | 2.191 | 1 | 0.397 | 1.07 | 1.12 |
| Ti6–O15 | 2.191 | 1 | 0.397 | 1.07 | 1.12 |
| Ti8–O21 | 2.191 | 1 | 0.397 | 1.07 | 1.12 |
| Ti2–O3 | 2.192 | 1 | 0.396 | 1.07 | 1.12 |
| Ti2–O15 | 2.192 | 1 | 0.395 | 1.07 | 1.12 |
| Ti3–O16 | 2.192 | 1 | 0.396 | 1.07 | 1.12 |
| Ti5–O16 | 2.192 | 1 | 0.396 | 1.07 | 1.12 |
| Ti6–O9 | 2.192 | 1 | 0.396 | 1.07 | 1.12 |
| Ti9–O28 | 2.192 | 1 | 0.396 | 1.07 | 1.12 |
| Ti1–O4 | 2.193 | 1 | 0.395 | 1.07 | 1.12 |
| Ti4–O9 | 2.193 | 1 | 0.395 | 1.07 | 1.12 |
| Ti5–O4 | 2.193 | 1 | 0.395 | 1.07 | 1.12 |
| Ti3–O10 | 2.194 | 1 | 0.394 | 1.08 | 1.12 |
| Ti7–O28 | 2.196 | 1 | 0.392 | 1.08 | 1.12 |
| Ti11–O34 | 2.197 | 1 | 0.391 | 1.08 | 1.12 |
| Ti10–O21 | 2.198 | 1 | 0.390 | 1.08 | 1.12 |
| Ti12–O33 | 2.198 | 1 | 0.390 | 1.08 | 1.12 |
| Xe7–O24 | 3.548 | 1 | 0.041 | 1.99 | 1.56 |
| Xe6–O14 | 3.555 | 1 | 0.041 | 1.99 | 1.56 |
| Xe5–O12 | 3.556 | 1 | 0.041 | 1.99 | 1.56 |
| Xe7–O6 | 3.565 | 1 | 0.040 | 2.00 | 1.57 |
| Xe2–O20 | 3.574 | 1 | 0.040 | 2.00 | 1.57 |
| Xe6–O32 | 3.575 | 1 | 0.039 | 2.00 | 1.57 |
| Xe2–O2 | 3.576 | 1 | 0.039 | 2.00 | 1.57 |
| Xe5–O30 | 3.588 | 1 | 0.038 | 2.01 | 1.58 |
| Xe1–O36 | 3.608 | 1 | 0.037 | 2.02 | 1.59 |
| Xe10–O8 | 3.608 | 1 | 0.036 | 2.02 | 1.59 |
| Xe10–O26 | 3.608 | 1 | 0.036 | 2.02 | 1.59 |
| Xe6–O23 | 3.624 | 1 | 0.033 | 2.07 | 1.56 |
| Xe8–O2 | 3.630 | 1 | 0.036 | 2.03 | 1.60 |
| Xe8–O23 | 3.633 | 1 | 0.032 | 2.07 | 1.56 |
| Xe1–O18 | 3.636 | 1 | 0.035 | 2.04 | 1.60 |
| Xe11–O7 | 3.645 | 1 | 0.032 | 2.08 | 1.57 |
| Xe8–O20 | 3.652 | 1 | 0.035 | 2.05 | 1.61 |
| Xe11–O30 | 3.652 | 1 | 0.035 | 2.05 | 1.61 |
| Xe11–O12 | 3.654 | 1 | 0.035 | 2.05 | 1.61 |
| Xe1–O7 | 3.681 | 1 | 0.028 | 2.10 | 1.58 |
| Xe5–O17 | 3.684 | 1 | 0.029 | 2.10 | 1.58 |
| Xe2–O31 | 3.686 | 1 | 0.028 | 2.10 | 1.58 |
| Xe8–O14 | 3.695 | 1 | 0.032 | 2.07 | 1.63 |
| Xe8–O32 | 3.717 | 1 | 0.031 | 2.08 | 1.64 |
| Xe11–O36 | 3.728 | 1 | 0.030 | 2.09 | 1.64 |
| Xe11–O18 | 3.730 | 1 | 0.030 | 2.09 | 1.64 |
| Xe11–O25 | 3.748 | 1 | 0.024 | 2.14 | 1.61 |
| Xe3–Xe4 | 4.165 | 1 | 0.034 | 2.08 | 2.08 |
| Xe12–Xe9 | 4.184 | 1 | 0.033 | 2.09 | 2.09 |
| Xe4–Xe8 | 4.235 | 1 | 0.030 | 2.12 | 2.12 |
| Xe10–Xe4 | 4.256 | 1 | 0.029 | 2.13 | 2.13 |
| Xe10–Xe6 | 4.257 | 1 | 0.029 | 2.13 | 2.13 |
| Xe5–Xe9 | 4.263 | 1 | 0.028 | 2.13 | 2.13 |
| Xe11–Xe9 | 4.271 | 1 | 0.028 | 2.14 | 2.14 |
| Xe5–Xe7 | 4.272 | 1 | 0.028 | 2.14 | 2.14 |
| Xe3–Xe7 | 4.273 | 1 | 0.028 | 2.14 | 2.14 |
| Xe1–Xe7 | 4.290 | 1 | 0.027 | 2.15 | 2.15 |
| Xe10–Xe6 | 4.290 | 1 | 0.027 | 2.15 | 2.15 |
| Xe5–Xe7 | 4.301 | 1 | 0.026 | 2.15 | 2.15 |
| Xe1–Xe11 | 4.303 | 1 | 0.026 | 2.15 | 2.15 |
| Xe6–Xe8 | 4.313 | 1 | 0.026 | 2.16 | 2.16 |
| Xe12–Xe2 | 4.314 | 1 | 0.026 | 2.16 | 2.16 |
| Xe1–Xe3 | 4.319 | 1 | 0.026 | 2.16 | 2.16 |
| Xe10–Xe2 | 4.333 | 1 | 0.025 | 2.17 | 2.17 |
| Xe10–Xe2 | 4.338 | 1 | 0.025 | 2.17 | 2.17 |
| Xe12–Xe6 | 4.353 | 1 | 0.024 | 2.18 | 2.18 |
| Xe1–Xe11 | 4.357 | 1 | 0.024 | 2.18 | 2.18 |
| Xe2–Xe6 | 4.357 | 1 | 0.024 | 2.18 | 2.18 |
| Xe2–Xe4 | 4.361 | 1 | 0.024 | 2.18 | 2.18 |
| Xe7–Xe9 | 4.363 | 1 | 0.024 | 2.18 | 2.18 |
| Xe1–Xe7 | 4.368 | 1 | 0.024 | 2.18 | 2.18 |
| Xe11–Xe5 | 4.377 | 1 | 0.023 | 2.19 | 2.19 |
| Xe12–Xe4 | 4.377 | 1 | 0.023 | 2.19 | 2.19 |
| Xe2–Xe8 | 4.378 | 1 | 0.023 | 2.19 | 2.19 |
| Xe1–Xe5 | 4.379 | 1 | 0.023 | 2.19 | 2.19 |
| Xe6–Xe8 | 4.381 | 1 | 0.023 | 2.19 | 2.19 |
| Xe10–Xe12 | 4.386 | 1 | 0.023 | 2.19 | 2.19 |
| Xe10–Xe8 | 4.390 | 1 | 0.023 | 2.19 | 2.19 |
| Xe2–Xe8 | 4.405 | 1 | 0.022 | 2.20 | 2.20 |
| Xe3–Xe5 | 4.405 | 1 | 0.022 | 2.20 | 2.20 |
| Xe11–Xe5 | 4.424 | 1 | 0.021 | 2.21 | 2.21 |
| Xe12–Xe4 | 4.449 | 1 | 0.020 | 2.22 | 2.22 |
| Xe11–Xe7 | 4.460 | 1 | 0.020 | 2.23 | 2.23 |
| Xe3–Xe9 | 4.468 | 1 | 0.020 | 2.23 | 2.23 |
| Xe3–Xe9 | 4.513 | 1 | 0.018 | 2.26 | 2.26 |
| Xe11–Xe7 | 4.516 | 1 | 0.018 | 2.26 | 2.26 |
| Xe1–Xe5 | 4.593 | 1 | 0.016 | 2.30 | 2.30 |
| Xe10–Xe8 | 4.595 | 1 | 0.016 | 2.30 | 2.30 |

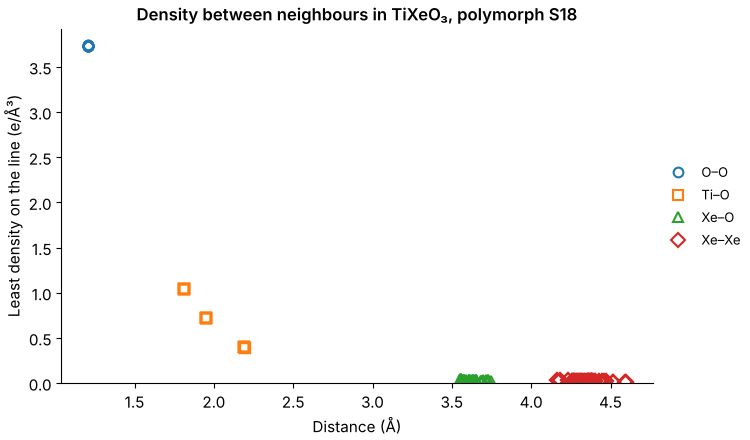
The least electron density on the straight line between each pair of neighbours, against their distance.

This is the density in e/Å³ along the densest contact of each pair of elements, against the share of the way from the first atom to the second.

| Share | O–O, 1.21 Å | Ti–O, 1.81 Å | Xe–O, 3.56 Å | Xe–Xe, 4.17 Å |
| --- | --- | --- | --- | --- |
| 0.15 | 15.2 | 16.8 | 8.54 | 3.96 |
| 0.20 | 7.23 | 9.92 | 2.25 | 1.31 |
| 0.25 | 5.6 | 7.32 | 1.09 | 0.677 |
| 0.30 | 4.92 | 4.72 | 0.625 | 0.343 |
| 0.35 | 4.41 | 2.85 | 0.348 | 0.167 |
| 0.40 | 4.04 | 1.76 | 0.189 | 0.0813 |
| 0.45 | 3.81 | 1.22 | 0.102 | 0.044 |
| 0.50 | 3.74 | 1.05 | 0.058 | 0.0337 |
| 0.55 | 3.81 | 1.12 | 0.0416 | 0.0439 |
| 0.60 | 4.04 | 1.41 | 0.0467 | 0.0813 |
| 0.65 | 4.41 | 1.93 | 0.0817 | 0.167 |
| 0.70 | 4.92 | 2.73 | 0.178 | 0.343 |
| 0.75 | 5.6 | 3.88 | 0.416 | 0.677 |
| 0.80 | 7.2 | 5.38 | 1.03 | 1.31 |
| 0.85 | 15.2 | 7.32 | 2.49 | 3.96 |

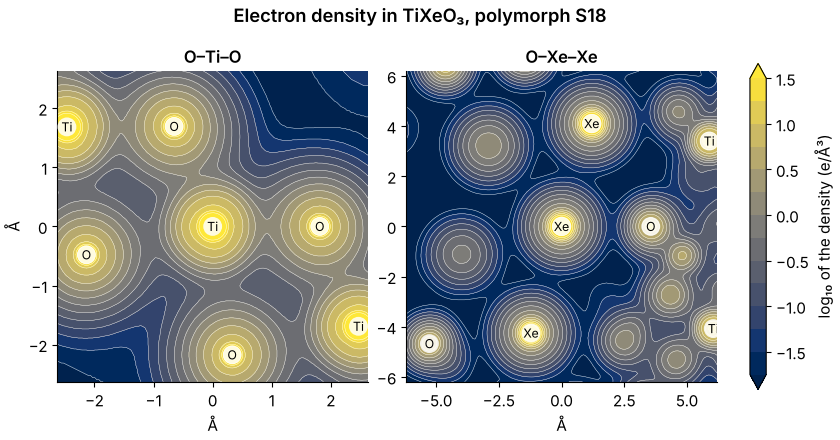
The density of all electrons in planes through O–Ti–O and O–Xe–Xe, with contours a quarter of a decade apart. Atoms within 0.35 Å of a plane are labelled.

The electron localisation function, ELF, is near 1 where electrons pair, 0.5 in a uniform gas, and near 0 between closed shells. It was found from the smooth valence orbitals, as the mean of the two spins', on a grid of 48×54×128 points, so it is only qualitative near a nucleus, and means nothing inside the cores. These are its values along the same lines.

| Share | O–O | Ti–O | Xe–O | Xe–Xe |
| --- | --- | --- | --- | --- |
| 0.25 | 0.47 | 0.81 | 0.90 | 0.90 |
| 0.30 | 0.58 | 0.78 | 0.89 | 0.85 |
| 0.35 | 0.68 | 0.64 | 0.85 | 0.75 |
| 0.40 | 0.76 | 0.42 | 0.76 | 0.42 |
| 0.45 | 0.80 | 0.26 | 0.50 | 0.07 |
| 0.50 | 0.82 | 0.25 | 0.11 | 0.02 |
| 0.55 | 0.80 | 0.41 | 0.02 | 0.07 |
| 0.60 | 0.76 | 0.65 | 0.03 | 0.41 |
| 0.65 | 0.69 | 0.79 | 0.17 | 0.75 |
| 0.70 | 0.59 | 0.82 | 0.53 | 0.85 |
| 0.75 | 0.48 | 0.80 | 0.75 | 0.90 |

| Pair | Mean ELF where the density is least |
| --- | --- |
| O–O | 0.82 |
| Ti–O | 0.21 |
| Xe–O | 0.02 |
| Xe–Xe | 0.02 |

Its maxima above 0.6 that lie over 0.45 Å from every nucleus mark bonding pairs, lone pairs, or the closed outer shell of an anion or a cation. One this close to a heavy atom can lie inside its core. In a void with almost no density the function is unreliable. Those over 0.5 Å beyond the nearest atom's covalent radius aren't listed. This is the highest beside each site.

| Nearest site | ELF | Fractional position | Distance (Å) | Next nearest | Its distance (Å) |
| --- | --- | --- | --- | --- | --- |
| Xe1 | 0.90 | 0.833 0.315 0.766 | 0.95 | O7 | 3.14 |
| Xe4 | 0.90 | 0.958 0.685 0.086 | 0.96 | O5 | 3.18 |
| Xe6 | 0.90 | 0.521 0.148 0.242 | 0.96 | O23 | 3.01 |
| Xe10 | 0.90 | 0.021 0.907 0.234 | 0.96 | O5 | 3.40 |
| Xe7 | 0.90 | 0.333 0.537 0.766 | 0.94 | O35 | 3.17 |
| Xe2 | 0.90 | 0.521 0.704 0.250 | 0.95 | O31 | 3.40 |
| Xe3 | 0.90 | 0.750 0.667 0.883 | 0.96 | O17 | 3.05 |
| Xe8 | 0.90 | 0.250 0.426 0.250 | 0.95 | O23 | 2.93 |
| Xe5 | 0.90 | 0.000 0.722 0.766 | 0.95 | Xe7 | 3.64 |
| Xe11 | 0.90 | 0.333 0.074 0.758 | 0.95 | O25 | 3.26 |
| Xe12 | 0.90 | 0.417 0.796 0.117 | 0.95 | O31 | 3.40 |
| Xe9 | 0.90 | 0.354 0.796 0.891 | 0.95 | O35 | 3.26 |
| O29 | 0.90 | 0.021 0.204 0.953 | 0.58 | O19 | 1.61 |
| O19 | 0.90 | 0.208 0.296 0.023 | 0.57 | O29 | 1.61 |
| O35 | 0.90 | 0.229 0.463 0.891 | 0.59 | O25 | 1.62 |
| O11 | 0.90 | 0.583 0.352 0.992 | 0.60 | O1 | 1.63 |
| O5 | 0.90 | 0.917 0.000 0.078 | 0.58 | O13 | 1.61 |
| O31 | 0.90 | 0.479 0.444 0.109 | 0.59 | O23 | 1.62 |
| O13 | 0.90 | 0.854 0.185 0.125 | 0.61 | O5 | 1.63 |
| O7 | 0.90 | 0.792 0.167 0.859 | 0.61 | O17 | 1.64 |
| O23 | 0.90 | 0.417 0.241 0.109 | 0.61 | O31 | 1.62 |
| O17 | 0.90 | 0.833 0.963 0.875 | 0.58 | O7 | 1.63 |
| O1 | 0.90 | 0.542 0.148 0.008 | 0.60 | O11 | 1.63 |
| O25 | 0.90 | 0.333 0.278 0.867 | 0.57 | O35 | 1.58 |
| O6 | 0.86 | 0.688 0.519 0.633 | 0.62 | Ti5 | 2.16 |
| O18 | 0.86 | 0.688 0.185 0.633 | 0.62 | Ti3 | 2.16 |
| O36 | 0.86 | 0.188 0.185 0.633 | 0.62 | Ti9 | 2.16 |
| O30 | 0.86 | 0.188 0.852 0.633 | 0.62 | Ti7 | 2.16 |
| O24 | 0.86 | 0.188 0.519 0.633 | 0.62 | Ti11 | 2.16 |
| O12 | 0.86 | 0.688 0.852 0.633 | 0.62 | Ti1 | 2.16 |
| O20 | 0.86 | 0.396 0.593 0.375 | 0.58 | Ti8 | 2.08 |
| O2 | 0.86 | 0.896 0.593 0.375 | 0.58 | Ti2 | 2.08 |
| O32 | 0.86 | 0.396 0.259 0.375 | 0.58 | Ti12 | 2.08 |
| O14 | 0.86 | 0.917 0.259 0.375 | 0.58 | Ti6 | 2.08 |
| Ti7 | 0.86 | 0.167 0.704 0.539 | 0.49 | O28 | 1.71 |
| O26 | 0.86 | 0.417 0.926 0.375 | 0.58 | Ti10 | 2.08 |
| O8 | 0.86 | 0.896 0.926 0.375 | 0.57 | Ti4 | 2.08 |
| Ti5 | 0.86 | 0.667 0.370 0.539 | 0.49 | O4 | 1.70 |
| Ti1 | 0.86 | 0.667 0.704 0.539 | 0.49 | O10 | 1.70 |
| Ti11 | 0.86 | 0.167 0.370 0.539 | 0.49 | O22 | 1.70 |
| Ti3 | 0.86 | 0.667 0.037 0.539 | 0.49 | O16 | 1.70 |
| Ti9 | 0.86 | 0.167 0.037 0.539 | 0.49 | O34 | 1.70 |

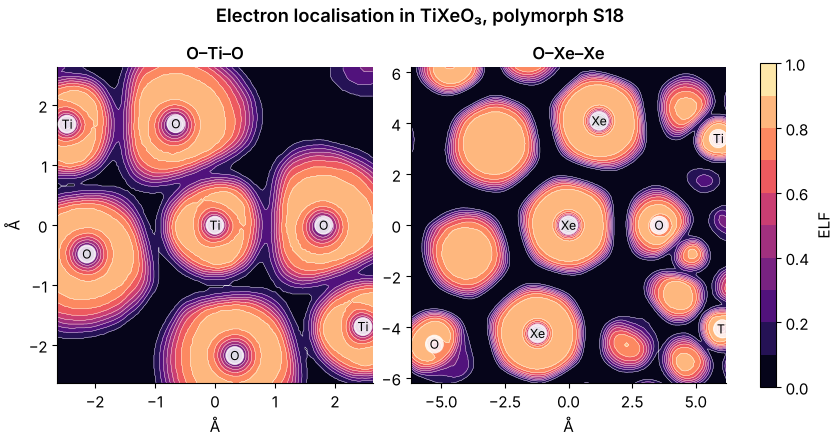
The electron localisation function of the valence electrons in planes through O–Ti–O and O–Xe–Xe. Atoms within 0.35 Å of a plane are labelled, and values inside their cores mean nothing. Any specks or ragged edges where the density is low are numerical noise.

VASP averages an electron's electrostatic energy in the smooth density over a small sphere round each nucleus. Between atoms of one element, a lower energy tends to bind the core electrons more tightly. It isn't a core level, which also feels exchange and correlation, and the true shape of the atom's own shells inside its sphere. So calculated core levels can split by more or less. These are VASP's values in eV, with the atoms in order of atomic number.

```
 average (electrostatic) potential at core
       1-126.6773       2-124.5944       3-124.8303       4-124.8321       5-126.6792
       6-124.5925       7-126.6407       8-124.5910       9-124.8335      10-124.8289
      11-126.6723      12-124.5963      13-126.6808      14-124.5952      15-124.8296
      16-124.8306      17-126.6398      18-124.5956      19-126.7416      20-124.5928
      21-124.8276      22-124.8361      23-126.6638      24-124.5967      25-126.6851
      26-124.5965      27-124.8371      28-124.8269      29-126.7395      30-124.5941
      31-126.6673      32-124.5934      33-124.8268      34-124.8295      35-126.6853
      36-124.5947      37-110.8163      38-110.8165      39-110.8185      40-110.8154
      41-110.8167      42-110.8160      43-110.8160      44-110.8154      45-110.8173
      46-110.8163      47-110.8162      48-110.8173      49 -60.4566      50 -60.4509
      51 -60.4159      52 -60.4309      53 -60.4553      54 -60.4523      55 -60.4458
      56 -60.4623      57 -60.4404      58 -60.4489      59 -60.4590      60 -60.4217
```

| Site | Energy at the core (eV) | Below the element's mean (eV) | Madelung potential of the Bader charges (V) | Of the nominal charges (V) |
| --- | --- | --- | --- | --- |
| Ti1 | -110.816 | 0.00 | -20.77 | -7.04 |
| Ti2 | -110.817 | 0.00 | -20.77 | -7.16 |
| Ti3 | -110.819 | 0.00 | -20.76 | -7.40 |
| Ti4 | -110.815 | 0.00 | -20.77 | -6.83 |
| Ti5 | -110.817 | 0.00 | -20.77 | -7.39 |
| Ti6 | -110.816 | 0.00 | -20.77 | -7.15 |
| Ti7 | -110.816 | 0.00 | -20.77 | -7.00 |
| Ti8 | -110.815 | 0.00 | -20.78 | -7.23 |
| Ti9 | -110.817 | 0.00 | -20.77 | -7.35 |
| Ti10 | -110.816 | 0.00 | -20.76 | -6.86 |
| Ti11 | -110.816 | 0.00 | -20.76 | -7.37 |
| Ti12 | -110.817 | 0.00 | -20.76 | -7.16 |
| Xe1 | -60.457 | +0.01 | -1.73 | -7.88 |
| Xe2 | -60.451 | +0.01 | -1.70 | -1.32 |
| Xe3 | -60.416 | -0.03 | -1.74 | -42.42 |
| Xe4 | -60.431 | -0.01 | -1.75 | -42.20 |
| Xe5 | -60.455 | +0.01 | -1.70 | -2.13 |
| Xe6 | -60.452 | +0.01 | -1.75 | -6.45 |
| Xe7 | -60.446 | 0.00 | -1.70 | -3.54 |
| Xe8 | -60.462 | +0.02 | -1.73 | -5.25 |
| Xe9 | -60.440 | 0.00 | -1.76 | -43.55 |
| Xe10 | -60.449 | 0.00 | -1.69 | -2.85 |
| Xe11 | -60.459 | +0.01 | -1.73 | -6.10 |
| Xe12 | -60.422 | -0.02 | -1.72 | -40.60 |
| O1 | -126.677 | +1.31 | -1.79 | -65.48 |
| O2 | -124.594 | -0.77 | +16.63 | +58.53 |
| O3 | -124.830 | -0.54 | +21.68 | +65.94 |
| O4 | -124.832 | -0.54 | +21.68 | +65.73 |
| O5 | -126.679 | +1.31 | -1.74 | -42.45 |
| O6 | -124.593 | -0.78 | +16.62 | +58.25 |
| O7 | -126.641 | +1.27 | -1.75 | -41.31 |
| O8 | -124.591 | -0.78 | +16.62 | +58.64 |
| O9 | -124.834 | -0.54 | +21.68 | +65.66 |
| O10 | -124.829 | -0.54 | +21.67 | +66.00 |
| O11 | -126.672 | +1.30 | -1.80 | -64.38 |
| O12 | -124.596 | -0.77 | +16.63 | +58.05 |
| O13 | -126.681 | +1.31 | -1.69 | -42.58 |
| O14 | -124.595 | -0.77 | +16.63 | +57.96 |
| O15 | -124.830 | -0.54 | +21.67 | +65.63 |
| O16 | -124.831 | -0.54 | +21.68 | +65.74 |
| O17 | -126.640 | +1.27 | -1.68 | -38.04 |
| O18 | -124.596 | -0.77 | +16.62 | +57.42 |
| O19 | -126.742 | +1.37 | -1.81 | -65.61 |
| O20 | -124.593 | -0.78 | +16.63 | +58.35 |
| O21 | -124.828 | -0.54 | +21.67 | +65.87 |
| O22 | -124.836 | -0.53 | +21.69 | +65.85 |
| O23 | -126.664 | +1.30 | -1.73 | -40.68 |
| O24 | -124.597 | -0.77 | +16.61 | +58.27 |
| O25 | -126.685 | +1.32 | -1.70 | -42.04 |
| O26 | -124.597 | -0.77 | +16.61 | +58.60 |
| O27 | -124.837 | -0.53 | +21.70 | +65.77 |
| O28 | -124.827 | -0.54 | +21.67 | +65.95 |
| O29 | -126.740 | +1.37 | -1.78 | -64.05 |
| O30 | -124.594 | -0.77 | +16.63 | +58.19 |
| O31 | -126.667 | +1.30 | -1.69 | -36.23 |
| O32 | -124.593 | -0.78 | +16.63 | +57.84 |
| O33 | -124.827 | -0.54 | +21.67 | +65.60 |
| O34 | -124.829 | -0.54 | +21.68 | +65.71 |
| O35 | -126.685 | +1.32 | -1.71 | -40.07 |
| O36 | -124.595 | -0.77 | +16.63 | +57.52 |

The Madelung potentials are Ewald sums over point charges at the other nuclei. A higher one binds electrons more tightly, but it leaves out the atom's own charge and the shapes of its neighbours, so it need not follow small shifts. Their energy, E = ½ Σ qV, is -9.22 eV per atom with the Bader charges and -21.34 with the nominal ones.

## Local structure and the atoms' vibrations of polymorph S18

The phonons here are calculated in the learned interatomic potential that was used for the structure search.

Total scattering and X-ray absorption fine structure see distances between atoms, blurred by vibration. Neighbours tend to move together, so the blur is less than their separate motions would give. For two atoms joined by the unit vector d, the mean square relative displacement is σ² = d·U₁·d + d·U₂·d − 2⟨(d·u₁)(d·u₂)⟩, where U is an atom's own mean square displacement and the last term is summed over all the phonons with their phases.

### Polymorph S18

The phonons are the learned potential's, from a supercell of 1920 atoms and a mesh of 10×8×4 wave vectors. Distances are those of its static structure, with no thermal expansion.

#### Near contacts

Each row is a set of contacts that symmetry makes equal, in the first shell of its two elements. Two elements are listed if their shortest distance is within 1.25 times the larger of their nearest-neighbour distances. A shell ends at the widest gap in their distances that begins within 1.35 times the shortest. σ² is in Å². The last column is the share of the two atoms' separate motion at 300 K that their moving together removes.

| Pair | Length (Å) | In the primitive cell | σ² at 20 K | σ² at 100 K | σ² at 200 K | σ² at 300 K | σ² at 450 K | σ² at 600 K | Correlation |
| --- | --- | --- | --- | --- | --- | --- | --- | --- | --- |
| O–O | 1.207 | 1 | 0.0013 | 0.0013 | 0.0013 | 0.0013 | 0.0013 | 0.0014 | 100% |
| O–O | 1.207 | 1 | 0.0013 | 0.0013 | 0.0013 | 0.0013 | 0.0013 | 0.0014 | 100% |
| O–O | 1.207 | 1 | 0.0013 | 0.0013 | 0.0013 | 0.0013 | 0.0013 | 0.0014 | 100% |
| O–O | 1.207 | 1 | 0.0013 | 0.0013 | 0.0013 | 0.0013 | 0.0013 | 0.0014 | 100% |
| O–O | 1.207 | 1 | 0.0013 | 0.0013 | 0.0013 | 0.0013 | 0.0013 | 0.0014 | 100% |
| O–O | 1.207 | 1 | 0.0013 | 0.0013 | 0.0013 | 0.0013 | 0.0013 | 0.0014 | 100% |
| Ti–O | 1.814 | 1 | 0.0023 | 0.0024 | 0.0025 | 0.0028 | 0.0035 | 0.0043 | 85% |
| Ti–O | 1.814 | 1 | 0.0023 | 0.0024 | 0.0025 | 0.0028 | 0.0035 | 0.0043 | 85% |
| Ti–O | 1.814 | 1 | 0.0023 | 0.0024 | 0.0025 | 0.0028 | 0.0035 | 0.0043 | 85% |
| Ti–O | 1.814 | 1 | 0.0023 | 0.0024 | 0.0025 | 0.0028 | 0.0035 | 0.0043 | 85% |
| Ti–O | 1.814 | 1 | 0.0023 | 0.0024 | 0.0025 | 0.0028 | 0.0035 | 0.0043 | 85% |
| Ti–O | 1.814 | 1 | 0.0023 | 0.0024 | 0.0025 | 0.0028 | 0.0035 | 0.0043 | 85% |
| Ti–O | 1.814 | 1 | 0.0023 | 0.0024 | 0.0025 | 0.0028 | 0.0035 | 0.0043 | 85% |
| Ti–O | 1.814 | 1 | 0.0023 | 0.0024 | 0.0025 | 0.0028 | 0.0035 | 0.0043 | 85% |
| Ti–O | 1.814 | 1 | 0.0023 | 0.0024 | 0.0025 | 0.0028 | 0.0035 | 0.0043 | 85% |
| Ti–O | 1.814 | 1 | 0.0023 | 0.0024 | 0.0025 | 0.0028 | 0.0035 | 0.0043 | 85% |
| Ti–O | 1.814 | 1 | 0.0023 | 0.0024 | 0.0025 | 0.0028 | 0.0035 | 0.0043 | 85% |
| Ti–O | 1.814 | 1 | 0.0023 | 0.0024 | 0.0025 | 0.0028 | 0.0035 | 0.0043 | 85% |
| Ti–O | 1.814 | 1 | 0.0023 | 0.0024 | 0.0025 | 0.0028 | 0.0035 | 0.0043 | 85% |
| Ti–O | 1.814 | 1 | 0.0023 | 0.0024 | 0.0025 | 0.0028 | 0.0035 | 0.0043 | 85% |
| Ti–O | 1.814 | 1 | 0.0023 | 0.0024 | 0.0025 | 0.0028 | 0.0035 | 0.0043 | 85% |
| Ti–O | 1.814 | 1 | 0.0023 | 0.0024 | 0.0025 | 0.0028 | 0.0035 | 0.0043 | 85% |
| Ti–O | 1.815 | 1 | 0.0023 | 0.0024 | 0.0025 | 0.0028 | 0.0035 | 0.0043 | 85% |
| Ti–O | 1.815 | 1 | 0.0023 | 0.0024 | 0.0025 | 0.0028 | 0.0035 | 0.0043 | 85% |
| Ti–O | 1.815 | 1 | 0.0023 | 0.0024 | 0.0025 | 0.0028 | 0.0035 | 0.0043 | 85% |
| Ti–O | 1.815 | 1 | 0.0023 | 0.0024 | 0.0025 | 0.0028 | 0.0035 | 0.0043 | 85% |
| Ti–O | 1.815 | 1 | 0.0023 | 0.0024 | 0.0025 | 0.0028 | 0.0035 | 0.0043 | 85% |
| Ti–O | 1.815 | 1 | 0.0023 | 0.0024 | 0.0025 | 0.0028 | 0.0035 | 0.0043 | 85% |
| Ti–O | 1.815 | 1 | 0.0023 | 0.0024 | 0.0025 | 0.0028 | 0.0035 | 0.0043 | 85% |
| Ti–O | 1.815 | 1 | 0.0023 | 0.0024 | 0.0025 | 0.0028 | 0.0035 | 0.0043 | 85% |
| Ti–O | 1.956 | 1 | 0.0027 | 0.0028 | 0.0031 | 0.0037 | 0.0047 | 0.0059 | 69% |
| Ti–O | 1.957 | 1 | 0.0027 | 0.0028 | 0.0031 | 0.0037 | 0.0047 | 0.0059 | 69% |
| Ti–O | 1.957 | 1 | 0.0027 | 0.0028 | 0.0031 | 0.0037 | 0.0047 | 0.0059 | 69% |
| Ti–O | 1.957 | 1 | 0.0027 | 0.0028 | 0.0031 | 0.0037 | 0.0047 | 0.0059 | 69% |
| Ti–O | 1.957 | 1 | 0.0027 | 0.0028 | 0.0031 | 0.0037 | 0.0047 | 0.0059 | 69% |
| Ti–O | 1.957 | 1 | 0.0027 | 0.0028 | 0.0031 | 0.0037 | 0.0047 | 0.0059 | 69% |
| Ti–O | 1.957 | 1 | 0.0027 | 0.0028 | 0.0031 | 0.0037 | 0.0047 | 0.0059 | 69% |
| Ti–O | 1.957 | 1 | 0.0027 | 0.0028 | 0.0031 | 0.0037 | 0.0047 | 0.0059 | 69% |
| Ti–O | 1.957 | 1 | 0.0027 | 0.0028 | 0.0031 | 0.0037 | 0.0048 | 0.0059 | 69% |
| Ti–O | 1.957 | 1 | 0.0027 | 0.0028 | 0.0031 | 0.0037 | 0.0047 | 0.0059 | 69% |
| Ti–O | 1.957 | 1 | 0.0027 | 0.0028 | 0.0031 | 0.0037 | 0.0047 | 0.0059 | 69% |
| Ti–O | 1.957 | 1 | 0.0027 | 0.0028 | 0.0031 | 0.0037 | 0.0047 | 0.0059 | 69% |
| Ti–O | 1.957 | 1 | 0.0027 | 0.0028 | 0.0031 | 0.0037 | 0.0047 | 0.0059 | 69% |
| Ti–O | 1.957 | 1 | 0.0027 | 0.0028 | 0.0031 | 0.0037 | 0.0047 | 0.0059 | 69% |
| Ti–O | 1.957 | 1 | 0.0027 | 0.0028 | 0.0031 | 0.0037 | 0.0047 | 0.0059 | 69% |
| Ti–O | 1.957 | 1 | 0.0027 | 0.0028 | 0.0031 | 0.0037 | 0.0047 | 0.0059 | 69% |
| Ti–O | 1.957 | 1 | 0.0027 | 0.0028 | 0.0031 | 0.0037 | 0.0047 | 0.0059 | 69% |
| Ti–O | 1.957 | 1 | 0.0027 | 0.0028 | 0.0031 | 0.0037 | 0.0047 | 0.0059 | 69% |
| Ti–O | 1.957 | 1 | 0.0027 | 0.0028 | 0.0031 | 0.0037 | 0.0047 | 0.0059 | 69% |
| Ti–O | 1.957 | 1 | 0.0027 | 0.0028 | 0.0031 | 0.0037 | 0.0047 | 0.0059 | 69% |
| Ti–O | 1.957 | 1 | 0.0027 | 0.0028 | 0.0031 | 0.0037 | 0.0047 | 0.0059 | 69% |
| Ti–O | 1.957 | 1 | 0.0027 | 0.0028 | 0.0031 | 0.0037 | 0.0047 | 0.0059 | 69% |
| Ti–O | 1.957 | 1 | 0.0027 | 0.0028 | 0.0031 | 0.0037 | 0.0047 | 0.0059 | 69% |
| Ti–O | 1.957 | 1 | 0.0027 | 0.0028 | 0.0031 | 0.0037 | 0.0047 | 0.0059 | 69% |
| Ti–O | 2.169 | 1 | 0.0042 | 0.0044 | 0.0056 | 0.0072 | 0.0100 | 0.0129 | 71% |
| Ti–O | 2.169 | 1 | 0.0042 | 0.0044 | 0.0056 | 0.0072 | 0.0100 | 0.0129 | 71% |
| Ti–O | 2.169 | 1 | 0.0042 | 0.0044 | 0.0056 | 0.0072 | 0.0100 | 0.0129 | 72% |
| Ti–O | 2.169 | 1 | 0.0042 | 0.0044 | 0.0056 | 0.0072 | 0.0100 | 0.0129 | 72% |
| Ti–O | 2.169 | 1 | 0.0042 | 0.0044 | 0.0056 | 0.0072 | 0.0100 | 0.0129 | 72% |
| Ti–O | 2.169 | 1 | 0.0041 | 0.0044 | 0.0056 | 0.0072 | 0.0099 | 0.0128 | 72% |
| Ti–O | 2.169 | 1 | 0.0042 | 0.0044 | 0.0056 | 0.0072 | 0.0100 | 0.0129 | 72% |
| Ti–O | 2.170 | 1 | 0.0042 | 0.0045 | 0.0056 | 0.0072 | 0.0100 | 0.0129 | 72% |
| Ti–O | 2.170 | 1 | 0.0042 | 0.0045 | 0.0056 | 0.0073 | 0.0100 | 0.0129 | 71% |
| Ti–O | 2.170 | 1 | 0.0042 | 0.0044 | 0.0056 | 0.0072 | 0.0100 | 0.0129 | 71% |
| Ti–O | 2.170 | 1 | 0.0042 | 0.0045 | 0.0056 | 0.0073 | 0.0100 | 0.0130 | 72% |
| Ti–O | 2.170 | 1 | 0.0042 | 0.0044 | 0.0056 | 0.0072 | 0.0100 | 0.0129 | 72% |
| Ti–O | 2.171 | 1 | 0.0042 | 0.0045 | 0.0057 | 0.0073 | 0.0101 | 0.0130 | 71% |
| Ti–O | 2.171 | 1 | 0.0042 | 0.0045 | 0.0057 | 0.0073 | 0.0101 | 0.0130 | 71% |
| Ti–O | 2.172 | 1 | 0.0042 | 0.0045 | 0.0057 | 0.0073 | 0.0101 | 0.0131 | 71% |
| Ti–O | 2.172 | 1 | 0.0042 | 0.0045 | 0.0057 | 0.0073 | 0.0101 | 0.0131 | 71% |
| Ti–O | 2.172 | 1 | 0.0042 | 0.0045 | 0.0057 | 0.0073 | 0.0101 | 0.0131 | 71% |
| Ti–O | 2.172 | 1 | 0.0042 | 0.0045 | 0.0057 | 0.0073 | 0.0101 | 0.0131 | 71% |
| Ti–O | 2.172 | 1 | 0.0042 | 0.0045 | 0.0057 | 0.0073 | 0.0101 | 0.0131 | 71% |
| Ti–O | 2.172 | 1 | 0.0042 | 0.0045 | 0.0057 | 0.0073 | 0.0101 | 0.0130 | 71% |
| Ti–O | 2.172 | 1 | 0.0042 | 0.0045 | 0.0057 | 0.0073 | 0.0101 | 0.0131 | 71% |
| Ti–O | 2.172 | 1 | 0.0042 | 0.0045 | 0.0057 | 0.0073 | 0.0101 | 0.0131 | 71% |
| Ti–O | 2.172 | 1 | 0.0042 | 0.0045 | 0.0057 | 0.0073 | 0.0101 | 0.0130 | 71% |
| Ti–O | 2.172 | 1 | 0.0042 | 0.0045 | 0.0057 | 0.0073 | 0.0101 | 0.0130 | 71% |
| Xe–O | 3.613 | 1 | 0.0085 | 0.0237 | 0.0447 | 0.0661 | 0.0985 | 0.1310 | 24% |
| Xe–O | 3.615 | 1 | 0.0085 | 0.0238 | 0.0449 | 0.0664 | 0.0989 | 0.1315 | 25% |
| Xe–O | 3.619 | 1 | 0.0086 | 0.0239 | 0.0450 | 0.0666 | 0.0992 | 0.1319 | 25% |
| Xe–O | 3.619 | 1 | 0.0085 | 0.0238 | 0.0449 | 0.0663 | 0.0988 | 0.1314 | 25% |
| Xe–O | 3.620 | 1 | 0.0090 | 0.0262 | 0.0497 | 0.0735 | 0.1096 | 0.1458 | 26% |
| Xe–O | 3.620 | 1 | 0.0092 | 0.0269 | 0.0510 | 0.0756 | 0.1127 | 0.1499 | 26% |
| Xe–O | 3.630 | 1 | 0.0091 | 0.0266 | 0.0505 | 0.0748 | 0.1115 | 0.1483 | 23% |
| Xe–O | 3.630 | 1 | 0.0090 | 0.0262 | 0.0496 | 0.0735 | 0.1095 | 0.1457 | 24% |
| Xe–O | 3.633 | 1 | 0.0090 | 0.0260 | 0.0493 | 0.0730 | 0.1088 | 0.1448 | 24% |
| Xe–O | 3.634 | 1 | 0.0091 | 0.0264 | 0.0500 | 0.0741 | 0.1104 | 0.1469 | 24% |
| Xe–O | 3.642 | 1 | 0.0098 | 0.0297 | 0.0566 | 0.0839 | 0.1252 | 0.1666 | 24% |
| Xe–O | 3.642 | 1 | 0.0096 | 0.0290 | 0.0553 | 0.0820 | 0.1223 | 0.1627 | 24% |
| Xe–O | 3.737 | 1 | 0.0234 | 0.0693 | 0.1349 | 0.2012 | 0.3011 | 0.4011 | 53% |
| Xe–O | 3.738 | 1 | 0.0241 | 0.0728 | 0.1418 | 0.2115 | 0.3166 | 0.4218 | 53% |
| Xe–O | 3.739 | 1 | 0.0091 | 0.0266 | 0.0504 | 0.0747 | 0.1113 | 0.1481 | 20% |
| Xe–O | 3.742 | 1 | 0.0091 | 0.0267 | 0.0507 | 0.0751 | 0.1120 | 0.1490 | 20% |
| Xe–O | 3.759 | 1 | 0.0096 | 0.0290 | 0.0554 | 0.0821 | 0.1225 | 0.1629 | 19% |
| Xe–O | 3.759 | 1 | 0.0228 | 0.0705 | 0.1375 | 0.2053 | 0.3072 | 0.4093 | 35% |
| Xe–O | 3.759 | 1 | 0.0224 | 0.0684 | 0.1334 | 0.1992 | 0.2981 | 0.3971 | 35% |
| Xe–O | 3.763 | 1 | 0.0096 | 0.0292 | 0.0556 | 0.0825 | 0.1230 | 0.1637 | 19% |
| Xe–O | 3.777 | 1 | 0.0245 | 0.0833 | 0.1634 | 0.2442 | 0.3656 | 0.4871 | 41% |
| Xe–O | 3.781 | 1 | 0.0260 | 0.0902 | 0.1772 | 0.2649 | 0.3967 | 0.5286 | 44% |
| Xe–O | 3.784 | 1 | 0.0099 | 0.0309 | 0.0591 | 0.0877 | 0.1309 | 0.1742 | 16% |
| Xe–O | 3.789 | 1 | 0.0100 | 0.0310 | 0.0593 | 0.0880 | 0.1313 | 0.1748 | 16% |
| Xe–O | 3.801 | 1 | 0.0233 | 0.0767 | 0.1503 | 0.2246 | 0.3362 | 0.4479 | 38% |
| Xe–O | 3.801 | 1 | 0.0236 | 0.0779 | 0.1526 | 0.2280 | 0.3414 | 0.4549 | 40% |
| Xe–O | 3.805 | 1 | 0.0106 | 0.0341 | 0.0655 | 0.0974 | 0.1453 | 0.1934 | 16% |
| Xe–O | 3.809 | 1 | 0.0106 | 0.0339 | 0.0652 | 0.0968 | 0.1445 | 0.1923 | 15% |
| Xe–O | 3.814 | 1 | 0.0282 | 0.1051 | 0.2076 | 0.3105 | 0.4652 | 0.6199 | 48% |
| Xe–O | 3.816 | 1 | 0.0281 | 0.1048 | 0.2069 | 0.3096 | 0.4638 | 0.6181 | 47% |
| Xe–O | 3.826 | 1 | 0.0258 | 0.0923 | 0.1817 | 0.2717 | 0.4070 | 0.5423 | 45% |
| Xe–O | 3.828 | 1 | 0.0258 | 0.0922 | 0.1817 | 0.2717 | 0.4069 | 0.5422 | 44% |
| Xe–O | 3.842 | 1 | 0.0340 | 0.1165 | 0.2289 | 0.3421 | 0.5124 | 0.6829 | 32% |
| Xe–O | 3.843 | 1 | 0.0323 | 0.1078 | 0.2115 | 0.3160 | 0.4733 | 0.6307 | 31% |
| Xe–O | 3.865 | 1 | 0.0285 | 0.1008 | 0.1985 | 0.2968 | 0.4446 | 0.5924 | 31% |
| Xe–O | 3.869 | 1 | 0.0284 | 0.1003 | 0.1974 | 0.2951 | 0.4420 | 0.5890 | 29% |
| Xe–O | 3.876 | 1 | 0.0443 | 0.1660 | 0.3279 | 0.4908 | 0.7354 | 0.9802 | 26% |
| Xe–O | 3.879 | 1 | 0.0424 | 0.1569 | 0.3098 | 0.4635 | 0.6945 | 0.9257 | 26% |
| Xe–O | 3.895 | 1 | 0.0329 | 0.1098 | 0.2154 | 0.3220 | 0.4822 | 0.6426 | 33% |
| Xe–O | 3.896 | 1 | 0.0312 | 0.1134 | 0.2235 | 0.3342 | 0.5007 | 0.6672 | 25% |
| Xe–O | 3.897 | 1 | 0.0313 | 0.1137 | 0.2241 | 0.3352 | 0.5021 | 0.6691 | 24% |
| Xe–O | 3.898 | 1 | 0.0318 | 0.1041 | 0.2040 | 0.3049 | 0.4566 | 0.6084 | 32% |
| Xe–O | 3.914 | 1 | 0.0403 | 0.1449 | 0.2859 | 0.4277 | 0.6408 | 0.8541 | 25% |
| Xe–O | 3.915 | 1 | 0.0388 | 0.1378 | 0.2716 | 0.4063 | 0.6086 | 0.8112 | 24% |
| Xe–O | 3.940 | 1 | 0.0416 | 0.1493 | 0.2945 | 0.4406 | 0.6602 | 0.8799 | 34% |
| Xe–O | 3.949 | 1 | 0.0418 | 0.1502 | 0.2963 | 0.4433 | 0.6642 | 0.8852 | 31% |
| Xe–O | 3.970 | 1 | 0.0439 | 0.1801 | 0.3573 | 0.5350 | 0.8019 | 1.0689 | 15% |
| Xe–O | 3.970 | 1 | 0.0455 | 0.1883 | 0.3737 | 0.5596 | 0.8388 | 1.1181 | 13% |
| Xe–O | 3.975 | 1 | 0.0382 | 0.1530 | 0.3031 | 0.4539 | 0.6802 | 0.9066 | 20% |
| Xe–O | 3.976 | 1 | 0.0379 | 0.1516 | 0.3003 | 0.4496 | 0.6737 | 0.8980 | 20% |
| Xe–O | 3.980 | 1 | 0.0426 | 0.1594 | 0.3150 | 0.4714 | 0.7064 | 0.9415 | 18% |
| Xe–O | 3.993 | 1 | 0.0424 | 0.1580 | 0.3122 | 0.4672 | 0.7001 | 0.9331 | 18% |
| Xe–O | 4.036 | 1 | 0.0465 | 0.1763 | 0.3487 | 0.5219 | 0.7821 | 1.0424 | 13% |
| Xe–O | 4.051 | 1 | 0.0500 | 0.1934 | 0.3828 | 0.5731 | 0.8589 | 1.1449 | 11% |
| Xe–O | 4.070 | 1 | 0.0486 | 0.1886 | 0.3735 | 0.5591 | 0.8380 | 1.1169 | 10% |
| Xe–O | 4.078 | 1 | 0.0498 | 0.1942 | 0.3846 | 0.5759 | 0.8631 | 1.1504 | 13% |
| Xe–O | 4.085 | 1 | 0.0122 | 0.0422 | 0.0817 | 0.1217 | 0.1818 | 0.2421 | 9% |
| Xe–O | 4.092 | 1 | 0.0121 | 0.0422 | 0.0817 | 0.1216 | 0.1817 | 0.2419 | 9% |
| Xe–O | 4.100 | 1 | 0.0127 | 0.0450 | 0.0874 | 0.1301 | 0.1945 | 0.2590 | 9% |
| Xe–O | 4.103 | 1 | 0.0579 | 0.2339 | 0.4640 | 0.6949 | 1.0416 | 1.3885 | 9% |
| Xe–O | 4.106 | 1 | 0.0127 | 0.0449 | 0.0871 | 0.1297 | 0.1938 | 0.2580 | 9% |
| Xe–O | 4.113 | 1 | 0.0520 | 0.2053 | 0.4068 | 0.6091 | 0.9129 | 1.2169 | 13% |
| Xe–O | 4.135 | 1 | 0.0490 | 0.1915 | 0.3790 | 0.5673 | 0.8502 | 1.1333 | 2% |
| Xe–O | 4.140 | 1 | 0.0507 | 0.1995 | 0.3950 | 0.5914 | 0.8864 | 1.1815 | −2% |
| Xe–O | 4.151 | 1 | 0.0633 | 0.2609 | 0.5179 | 0.7757 | 1.1628 | 1.5501 | 13% |
| Xe–O | 4.162 | 1 | 0.0557 | 0.2244 | 0.4450 | 0.6664 | 0.9988 | 1.3314 | 15% |
| Xe–O | 4.178 | 1 | 0.0120 | 0.0413 | 0.0800 | 0.1190 | 0.1778 | 0.2367 | 7% |
| Xe–O | 4.185 | 1 | 0.0120 | 0.0413 | 0.0800 | 0.1191 | 0.1779 | 0.2369 | 7% |
| Xe–O | 4.191 | 1 | 0.0124 | 0.0434 | 0.0843 | 0.1254 | 0.1875 | 0.2496 | 8% |
| Xe–O | 4.198 | 1 | 0.0123 | 0.0431 | 0.0835 | 0.1244 | 0.1859 | 0.2475 | 7% |
| Ti–Xe | 4.371 | 1 | 0.0073 | 0.0237 | 0.0460 | 0.0685 | 0.1025 | 0.1365 | 24% |
| Ti–Xe | 4.372 | 1 | 0.0073 | 0.0237 | 0.0460 | 0.0685 | 0.1025 | 0.1365 | 24% |
| Ti–Xe | 4.390 | 1 | 0.0078 | 0.0264 | 0.0514 | 0.0766 | 0.1146 | 0.1526 | 22% |
| Ti–Xe | 4.390 | 1 | 0.0078 | 0.0265 | 0.0517 | 0.0771 | 0.1153 | 0.1536 | 22% |
| Ti–Xe | 4.464 | 1 | 0.0080 | 0.0276 | 0.0537 | 0.0802 | 0.1199 | 0.1598 | 21% |
| Ti–Xe | 4.467 | 1 | 0.0080 | 0.0275 | 0.0536 | 0.0799 | 0.1195 | 0.1592 | 20% |
| Ti–Xe | 4.477 | 1 | 0.0086 | 0.0303 | 0.0593 | 0.0885 | 0.1324 | 0.1764 | 20% |
| Ti–Xe | 4.480 | 1 | 0.0085 | 0.0300 | 0.0586 | 0.0874 | 0.1308 | 0.1743 | 20% |
| Ti–Xe | 4.517 | 1 | 0.0079 | 0.0268 | 0.0522 | 0.0778 | 0.1164 | 0.1551 | 20% |
| Ti–Xe | 4.521 | 1 | 0.0079 | 0.0268 | 0.0522 | 0.0779 | 0.1166 | 0.1553 | 20% |
| Ti–Xe | 4.529 | 1 | 0.0084 | 0.0292 | 0.0569 | 0.0849 | 0.1271 | 0.1693 | 20% |
| Ti–Xe | 4.533 | 1 | 0.0083 | 0.0288 | 0.0561 | 0.0837 | 0.1253 | 0.1669 | 20% |
| Ti–Xe | 4.761 | 1 | 0.0091 | 0.0331 | 0.0648 | 0.0968 | 0.1449 | 0.1931 | 19% |
| Ti–Xe | 4.765 | 1 | 0.0093 | 0.0339 | 0.0665 | 0.0993 | 0.1487 | 0.1981 | 19% |
| Ti–Xe | 4.778 | 1 | 0.0096 | 0.0355 | 0.0696 | 0.1040 | 0.1557 | 0.2075 | 18% |
| Ti–Xe | 4.782 | 1 | 0.0098 | 0.0364 | 0.0714 | 0.1067 | 0.1597 | 0.2128 | 18% |
| Ti–Xe | 4.792 | 1 | 0.0082 | 0.0285 | 0.0556 | 0.0830 | 0.1242 | 0.1655 | 20% |
| Ti–Xe | 4.796 | 1 | 0.0081 | 0.0278 | 0.0543 | 0.0810 | 0.1212 | 0.1614 | 20% |
| Ti–Xe | 4.809 | 1 | 0.0086 | 0.0303 | 0.0593 | 0.0885 | 0.1324 | 0.1764 | 19% |
| Ti–Xe | 4.813 | 1 | 0.0085 | 0.0297 | 0.0581 | 0.0866 | 0.1297 | 0.1727 | 19% |
| Ti–Xe | 4.983 | 1 | 0.0078 | 0.0263 | 0.0513 | 0.0765 | 0.1145 | 0.1525 | 20% |
| Ti–Xe | 4.986 | 1 | 0.0077 | 0.0263 | 0.0511 | 0.0763 | 0.1141 | 0.1520 | 19% |
| Ti–Xe | 4.994 | 1 | 0.0081 | 0.0278 | 0.0543 | 0.0810 | 0.1213 | 0.1615 | 19% |
| Ti–Xe | 4.997 | 1 | 0.0081 | 0.0280 | 0.0547 | 0.0816 | 0.1220 | 0.1626 | 19% |
| Ti–Xe | 5.008 | 1 | 0.0076 | 0.0256 | 0.0499 | 0.0744 | 0.1112 | 0.1481 | 18% |
| Ti–Xe | 5.012 | 1 | 0.0076 | 0.0257 | 0.0500 | 0.0746 | 0.1117 | 0.1487 | 18% |
| Ti–Xe | 5.020 | 1 | 0.0079 | 0.0272 | 0.0530 | 0.0790 | 0.1182 | 0.1575 | 17% |
| Ti–Xe | 5.024 | 1 | 0.0080 | 0.0275 | 0.0537 | 0.0801 | 0.1199 | 0.1597 | 17% |
| Ti–Xe | 5.253 | 1 | 0.0082 | 0.0286 | 0.0558 | 0.0833 | 0.1246 | 0.1660 | 15% |
| Ti–Xe | 5.258 | 1 | 0.0083 | 0.0288 | 0.0562 | 0.0839 | 0.1255 | 0.1672 | 15% |
| Ti–Xe | 5.268 | 1 | 0.0085 | 0.0302 | 0.0590 | 0.0880 | 0.1318 | 0.1755 | 14% |
| Ti–Xe | 5.274 | 1 | 0.0086 | 0.0303 | 0.0592 | 0.0884 | 0.1322 | 0.1762 | 14% |
| Ti–Xe | 5.319 | 1 | 0.0094 | 0.0345 | 0.0675 | 0.1009 | 0.1510 | 0.2012 | 11% |
| Ti–Xe | 5.325 | 1 | 0.0094 | 0.0345 | 0.0676 | 0.1010 | 0.1512 | 0.2014 | 11% |
| Ti–Xe | 5.334 | 1 | 0.0099 | 0.0368 | 0.0722 | 0.1079 | 0.1616 | 0.2153 | 11% |
| Ti–Xe | 5.340 | 1 | 0.0098 | 0.0366 | 0.0718 | 0.1072 | 0.1606 | 0.2139 | 11% |
| Ti–Xe | 5.696 | 1 | 0.0118 | 0.0466 | 0.0919 | 0.1375 | 0.2059 | 0.2744 | 7% |
| Ti–Xe | 5.705 | 1 | 0.0118 | 0.0466 | 0.0919 | 0.1374 | 0.2058 | 0.2742 | 6% |
| Ti–Xe | 5.708 | 1 | 0.0123 | 0.0487 | 0.0960 | 0.1435 | 0.2150 | 0.2865 | 7% |
| Ti–Xe | 5.715 | 1 | 0.0122 | 0.0486 | 0.0958 | 0.1433 | 0.2146 | 0.2860 | 7% |
| Ti–Xe | 5.803 | 1 | 0.0116 | 0.0452 | 0.0890 | 0.1331 | 0.1994 | 0.2657 | 5% |
| Ti–Xe | 5.811 | 1 | 0.0115 | 0.0451 | 0.0889 | 0.1329 | 0.1991 | 0.2653 | 5% |
| Ti–Xe | 5.812 | 1 | 0.0119 | 0.0467 | 0.0920 | 0.1376 | 0.2061 | 0.2747 | 5% |
| Ti–Xe | 5.821 | 1 | 0.0118 | 0.0464 | 0.0914 | 0.1367 | 0.2047 | 0.2728 | 5% |
| Xe–Xe | 4.229 | 1 | 0.0090 | 0.0319 | 0.0630 | 0.0942 | 0.1411 | 0.1881 | 54% |
| Xe–Xe | 4.230 | 1 | 0.0091 | 0.0321 | 0.0633 | 0.0946 | 0.1418 | 0.1890 | 54% |
| Xe–Xe | 4.272 | 1 | 0.0108 | 0.0408 | 0.0808 | 0.1209 | 0.1812 | 0.2415 | 56% |
| Xe–Xe | 4.272 | 1 | 0.0109 | 0.0410 | 0.0811 | 0.1214 | 0.1820 | 0.2426 | 56% |
| Xe–Xe | 4.290 | 1 | 0.0100 | 0.0369 | 0.0728 | 0.1089 | 0.1632 | 0.2175 | 47% |
| Xe–Xe | 4.291 | 1 | 0.0101 | 0.0370 | 0.0731 | 0.1094 | 0.1640 | 0.2186 | 48% |
| Xe–Xe | 4.297 | 1 | 0.0113 | 0.0429 | 0.0850 | 0.1272 | 0.1906 | 0.2541 | 52% |
| Xe–Xe | 4.298 | 1 | 0.0113 | 0.0429 | 0.0849 | 0.1272 | 0.1906 | 0.2540 | 51% |
| Xe–Xe | 4.300 | 1 | 0.0105 | 0.0392 | 0.0775 | 0.1160 | 0.1738 | 0.2316 | 41% |
| Xe–Xe | 4.302 | 1 | 0.0106 | 0.0396 | 0.0782 | 0.1171 | 0.1755 | 0.2339 | 40% |
| Xe–Xe | 4.305 | 1 | 0.0104 | 0.0387 | 0.0764 | 0.1144 | 0.1714 | 0.2284 | 46% |
| Xe–Xe | 4.306 | 1 | 0.0104 | 0.0388 | 0.0767 | 0.1148 | 0.1721 | 0.2294 | 46% |
| Xe–Xe | 4.310 | 1 | 0.0108 | 0.0407 | 0.0804 | 0.1204 | 0.1804 | 0.2404 | 39% |
| Xe–Xe | 4.310 | 1 | 0.0108 | 0.0408 | 0.0807 | 0.1209 | 0.1811 | 0.2414 | 39% |
| Xe–Xe | 4.315 | 1 | 0.0106 | 0.0394 | 0.0780 | 0.1167 | 0.1749 | 0.2331 | 43% |
| Xe–Xe | 4.315 | 1 | 0.0106 | 0.0394 | 0.0779 | 0.1167 | 0.1748 | 0.2330 | 43% |
| Xe–Xe | 4.346 | 1 | 0.0112 | 0.0426 | 0.0843 | 0.1262 | 0.1891 | 0.2520 | 39% |
| Xe–Xe | 4.346 | 1 | 0.0112 | 0.0423 | 0.0838 | 0.1254 | 0.1879 | 0.2505 | 39% |
| Xe–Xe | 4.346 | 1 | 0.0130 | 0.0512 | 0.1015 | 0.1519 | 0.2277 | 0.3036 | 55% |
| Xe–Xe | 4.346 | 1 | 0.0130 | 0.0511 | 0.1014 | 0.1518 | 0.2275 | 0.3033 | 55% |
| Xe–Xe | 4.353 | 1 | 0.0113 | 0.0430 | 0.0851 | 0.1274 | 0.1910 | 0.2545 | 40% |
| Xe–Xe | 4.353 | 1 | 0.0113 | 0.0428 | 0.0847 | 0.1269 | 0.1901 | 0.2534 | 40% |
| Xe–Xe | 4.370 | 1 | 0.0112 | 0.0427 | 0.0844 | 0.1263 | 0.1893 | 0.2524 | 37% |
| Xe–Xe | 4.370 | 1 | 0.0113 | 0.0428 | 0.0847 | 0.1267 | 0.1899 | 0.2531 | 37% |
| Xe–Xe | 4.375 | 1 | 0.0125 | 0.0492 | 0.0974 | 0.1459 | 0.2187 | 0.2915 | 41% |
| Xe–Xe | 4.376 | 1 | 0.0127 | 0.0499 | 0.0988 | 0.1480 | 0.2218 | 0.2957 | 42% |
| Xe–Xe | 4.381 | 1 | 0.0116 | 0.0443 | 0.0876 | 0.1312 | 0.1966 | 0.2621 | 35% |
| Xe–Xe | 4.381 | 1 | 0.0116 | 0.0445 | 0.0882 | 0.1320 | 0.1978 | 0.2637 | 35% |
| Xe–Xe | 4.398 | 1 | 0.0157 | 0.0646 | 0.1282 | 0.1921 | 0.2880 | 0.3839 | 47% |
| Xe–Xe | 4.399 | 1 | 0.0123 | 0.0482 | 0.0954 | 0.1429 | 0.2142 | 0.2855 | 32% |
| Xe–Xe | 4.400 | 1 | 0.0125 | 0.0489 | 0.0968 | 0.1450 | 0.2173 | 0.2897 | 32% |
| Xe–Xe | 4.402 | 1 | 0.0161 | 0.0666 | 0.1323 | 0.1982 | 0.2972 | 0.3962 | 48% |
| Xe–Xe | 4.403 | 1 | 0.0160 | 0.0662 | 0.1315 | 0.1970 | 0.2953 | 0.3936 | 51% |
| Xe–Xe | 4.405 | 1 | 0.0160 | 0.0664 | 0.1318 | 0.1975 | 0.2961 | 0.3947 | 50% |
| Xe–Xe | 4.409 | 1 | 0.0119 | 0.0462 | 0.0915 | 0.1369 | 0.2052 | 0.2735 | 31% |
| Xe–Xe | 4.411 | 1 | 0.0120 | 0.0464 | 0.0919 | 0.1376 | 0.2062 | 0.2749 | 31% |
| Xe–Xe | 4.459 | 1 | 0.0166 | 0.0692 | 0.1376 | 0.2061 | 0.3089 | 0.4119 | 39% |
| Xe–Xe | 4.461 | 1 | 0.0165 | 0.0686 | 0.1364 | 0.2043 | 0.3062 | 0.4082 | 39% |
| Xe–Xe | 4.477 | 1 | 0.0168 | 0.0702 | 0.1395 | 0.2090 | 0.3133 | 0.4177 | 38% |
| Xe–Xe | 4.479 | 1 | 0.0169 | 0.0709 | 0.1408 | 0.2109 | 0.3162 | 0.4216 | 38% |
| Xe–Xe | 4.585 | 1 | 0.0195 | 0.0835 | 0.1661 | 0.2489 | 0.3731 | 0.4974 | 26% |
| Xe–Xe | 4.585 | 1 | 0.0195 | 0.0835 | 0.1661 | 0.2489 | 0.3731 | 0.4975 | 26% |

Where a shell is narrow, a measurement sees its thermal σ² and the static variance of its lengths added together. By kind, and split at any gap of over 0.2 Å, these are:

| Pair | Contacts in the primitive cell | Mean length (Å) | Static variance (Å²) | Thermal σ² at 20 K (Å²) | At 300 K | Range of lengths (Å) | Range of σ² at 300 K |
| --- | --- | --- | --- | --- | --- | --- | --- |
| O–O | 6 | 1.207 | 0.0000 | 0.0013 | 0.0013 | 1.207 to 1.207 | 0.0013 to 0.0013 |
| Ti–O from 1.81 Å | 48 | 1.886 | 0.0051 | 0.0025 | 0.0033 | 1.814 to 1.957 | 0.0028 to 0.0037 |
| Ti–O from 2.17 Å | 24 | 2.171 | 0.0000 | 0.0042 | 0.0073 | 2.169 to 2.172 | 0.0072 to 0.0073 |
| Xe–O | 70 | 3.881 | 0.0306 | 0.0265 | 0.2826 | 3.613 to 4.198 | 0.0661 to 0.7757 |
| Ti–Xe from 4.37 Å | 12 | 4.459 | 0.0036 | 0.0080 | 0.0793 | 4.371 to 4.533 | 0.0685 to 0.0885 |
| Ti–Xe from 4.76 Å | 16 | 4.895 | 0.0119 | 0.0084 | 0.0856 | 4.761 to 5.024 | 0.0744 to 0.1067 |
| Ti–Xe from 5.25 Å | 8 | 5.296 | 0.0012 | 0.0090 | 0.0951 | 5.253 to 5.340 | 0.0833 to 0.1079 |
| Ti–Xe from 5.70 Å | 8 | 5.759 | 0.0028 | 0.0119 | 0.1378 | 5.696 to 5.821 | 0.1329 to 0.1435 |
| Xe–Xe | 42 | 4.363 | 0.0061 | 0.0126 | 0.1461 | 4.229 to 4.585 | 0.0942 to 0.2489 |

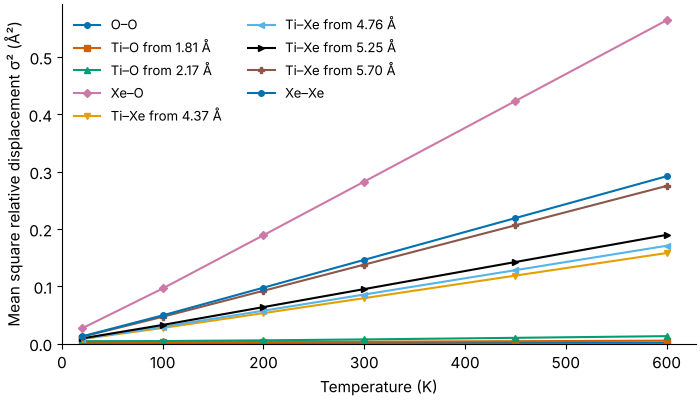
The mean σ² of each kind of near contact in S18. A stiff bond has a small value that rises slowly.

#### Pair distribution

Every pair within 13.5 Å adds a Gaussian of variance σ² at its distance. With ρᵢⱼ(r) the pairs of two elements per Å and per atom, each counted from both of its atoms, ρ the atoms per Å³ and w an element's weight, G(r) = Σ wᵢ·wⱼ·ρᵢⱼ(r)/(⟨w⟩²·r) − 4πr·ρ. Here ρ = 1/23.799. For X-rays w is taken as the atomic number, and for neutrons it is the natural element's scattering length in pymatgen's table. That length is negative for Ti, whose pairs with the other elements give negative peaks. At 300 K, in 1/Å²:

| r (Å) | X-rays | neutrons |
| --- | --- | --- |
| 1.20 | −0.34 | 3.62 |
| 1.30 | −0.67 | −0.48 |
| 1.40 | −0.73 | −0.68 |
| 1.50 | −0.79 | −0.72 |
| 1.60 | −0.84 | −0.76 |
| 1.70 | −0.73 | −1.29 |
| 1.80 | 0.52 | −5.46 |
| 1.90 | 0.18 | −4.58 |
| 2.00 | −0.02 | −4.10 |
| 2.10 | −0.46 | −2.88 |
| 2.20 | −0.43 | −3.15 |
| 2.30 | −0.95 | −1.62 |
| 2.40 | −1.18 | −0.69 |
| 2.50 | −1.07 | 1.95 |
| 2.60 | −0.92 | 4.75 |
| 2.70 | −1.15 | 1.89 |
| 2.80 | −1.07 | 3.23 |
| 2.90 | −0.38 | 7.25 |
| 3.00 | 0.01 | 5.55 |
| 3.10 | −0.85 | 0.94 |
| 3.20 | 0.22 | 0.57 |
| 3.30 | −0.29 | 0.18 |
| 3.40 | −0.95 | −0.72 |
| 3.50 | −0.29 | −2.39 |
| 3.60 | 0.33 | −2.61 |
| 3.70 | 0.86 | 0.26 |
| 3.80 | 0.46 | 0.97 |
| 3.90 | 0.25 | 1.53 |
| 4.00 | 0.77 | 0.95 |
| 4.10 | 1.31 | −1.52 |
| 4.20 | 1.80 | −2.98 |
| 4.30 | 2.22 | −3.89 |
| 4.40 | 1.65 | −1.73 |
| 4.50 | 1.29 | −0.26 |
| 4.60 | 1.45 | −0.79 |
| 4.70 | 2.03 | −0.30 |
| 4.80 | 1.86 | 1.53 |
| 4.90 | 0.22 | 2.68 |
| 5.00 | −0.61 | 2.44 |
| 5.10 | −0.88 | 2.11 |
| 5.20 | −0.81 | 0.86 |
| 5.30 | −0.55 | 0.52 |
| 5.40 | −0.98 | 1.24 |
| 5.50 | −1.36 | 0.49 |
| 5.60 | −1.27 | −1.61 |
| 5.70 | −1.32 | −1.72 |
| 5.80 | −1.03 | −0.14 |
| 5.90 | −0.15 | 1.29 |
| 6.00 | 0.18 | 0.45 |
| 6.10 | −0.01 | −0.21 |
| 6.20 | 0.23 | −1.28 |
| 6.30 | 0.11 | −2.96 |
| 6.40 | −0.18 | −1.53 |
| 6.50 | −0.69 | 0.42 |
| 6.60 | −0.99 | −0.19 |
| 6.70 | −1.05 | −0.91 |
| 6.80 | −0.88 | −1.01 |
| 6.90 | −0.18 | −0.82 |
| 7.00 | 0.97 | −0.60 |
| 7.10 | 1.05 | −0.25 |
| 7.20 | 0.62 | 1.09 |
| 7.30 | 0.63 | 2.06 |
| 7.40 | 1.32 | 2.55 |
| 7.50 | 1.78 | 1.39 |
| 7.60 | 1.17 | −0.96 |
| 7.70 | 0.93 | −1.31 |
| 7.80 | 0.81 | 0.41 |
| 7.90 | 0.74 | 2.23 |
| 8.00 | 1.00 | 2.36 |

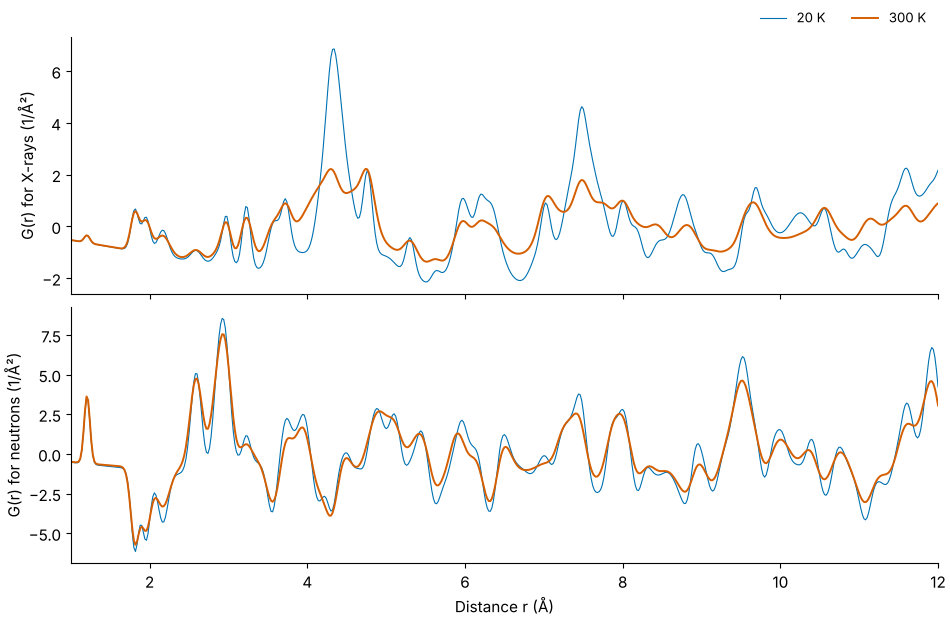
The reduced pair distribution function of S18 at 20 and 300 K, weighted for X-rays and for neutrons. The peaks' widths come from harmonic vibration alone, with no instrument's blur.

#### Kinetic energies and isotopes

An atom's kinetic energy K is half of its share of every mode's energy, and its mean force constant is its mass times its mean square angular frequency. K exceeds the classical 3kT/2 by an amount that, when hot, goes as the force constant over the mass, so among one element's sites the stiffest draws the heavy isotopes most. Modes too soft to count elsewhere are given their classical energy here. For a nominal isotope one unit heavier than the element's mean mass m, whether or not it has one, ln β = (K/kT − 3/2)/(m + 1), to first order in the mass. For the first site below at 300 K that is (57.108/25.852 − 1.5)/(16.00 + 1) = 41.71×10⁻³. Between two phases at equilibrium the difference of their 1000 ln β is the vibrational part of the fractionation, per thousand. In the heaviest elements the nucleus's size matters more.

| Element | Atoms | Nearest neighbour (Å) | K at 20 K (meV) | K at 300 K | K at 600 K | Force constant (N/m) | 1000 ln β at 300 K | At 600 K |
| --- | --- | --- | --- | --- | --- | --- | --- | --- |
| O | 1 | 1.207 | 28.721 | 57.108 | 90.432 | 398 | 41.71 | 14.65 |
| O | 1 | 1.814 | 41.983 | 55.465 | 86.820 | 245 | 37.97 | 10.54 |
| O | 1 | 1.957 | 44.243 | 55.638 | 86.771 | 242 | 38.36 | 10.48 |
| O | 1 | 1.957 | 44.152 | 55.582 | 86.739 | 241 | 38.24 | 10.45 |
| O | 1 | 1.207 | 28.061 | 57.047 | 90.404 | 397 | 41.57 | 14.62 |
| O | 1 | 1.814 | 41.970 | 55.460 | 86.817 | 245 | 37.96 | 10.54 |
| O | 1 | 1.207 | 28.708 | 57.108 | 90.433 | 398 | 41.71 | 14.65 |
| O | 1 | 1.814 | 41.971 | 55.461 | 86.818 | 245 | 37.96 | 10.54 |
| O | 1 | 1.957 | 44.153 | 55.583 | 86.740 | 241 | 38.24 | 10.45 |
| O | 1 | 1.956 | 44.240 | 55.636 | 86.770 | 242 | 38.36 | 10.48 |
| O | 1 | 1.207 | 28.753 | 57.109 | 90.432 | 398 | 41.71 | 14.65 |
| O | 1 | 1.814 | 41.996 | 55.474 | 86.825 | 245 | 37.99 | 10.55 |
| O | 1 | 1.207 | 28.407 | 57.078 | 90.419 | 398 | 41.64 | 14.63 |
| O | 1 | 1.815 | 41.943 | 55.441 | 86.806 | 245 | 37.92 | 10.52 |
| O | 1 | 1.957 | 44.164 | 55.588 | 86.742 | 241 | 38.25 | 10.45 |
| O | 1 | 1.957 | 44.166 | 55.590 | 86.743 | 241 | 38.26 | 10.45 |
| O | 1 | 1.207 | 27.855 | 57.026 | 90.393 | 397 | 41.52 | 14.61 |
| O | 1 | 1.815 | 41.933 | 55.434 | 86.802 | 244 | 37.90 | 10.52 |
| O | 1 | 1.207 | 28.774 | 57.114 | 90.436 | 398 | 41.72 | 14.65 |
| O | 1 | 1.814 | 41.991 | 55.473 | 86.825 | 245 | 37.99 | 10.55 |
| O | 1 | 1.957 | 44.124 | 55.565 | 86.730 | 241 | 38.20 | 10.44 |
| O | 1 | 1.957 | 44.193 | 55.606 | 86.753 | 242 | 38.29 | 10.46 |
| O | 1 | 1.207 | 28.712 | 57.109 | 90.433 | 398 | 41.71 | 14.65 |
| O | 1 | 1.814 | 41.977 | 55.463 | 86.819 | 245 | 37.97 | 10.54 |
| O | 1 | 1.207 | 28.416 | 57.079 | 90.419 | 398 | 41.64 | 14.64 |
| O | 1 | 1.814 | 41.975 | 55.462 | 86.818 | 245 | 37.96 | 10.54 |
| O | 1 | 1.957 | 44.193 | 55.606 | 86.752 | 242 | 38.29 | 10.46 |
| O | 1 | 1.957 | 44.126 | 55.566 | 86.730 | 241 | 38.20 | 10.44 |
| O | 1 | 1.207 | 28.752 | 57.114 | 90.436 | 398 | 41.72 | 14.65 |
| O | 1 | 1.814 | 41.977 | 55.463 | 86.819 | 245 | 37.97 | 10.54 |
| O | 1 | 1.207 | 27.847 | 57.025 | 90.392 | 397 | 41.52 | 14.60 |
| O | 1 | 1.815 | 41.937 | 55.436 | 86.803 | 244 | 37.91 | 10.52 |
| O | 1 | 1.957 | 44.198 | 55.608 | 86.754 | 242 | 38.30 | 10.46 |
| O | 1 | 1.957 | 44.195 | 55.607 | 86.753 | 242 | 38.30 | 10.46 |
| O | 1 | 1.207 | 28.064 | 57.048 | 90.405 | 397 | 41.57 | 14.62 |
| O | 1 | 1.815 | 41.948 | 55.443 | 86.807 | 245 | 37.92 | 10.53 |
| Ti | 1 | 1.814 | 30.895 | 48.660 | 82.919 | 420 | 7.82 | 2.12 |
| Ti | 1 | 1.814 | 30.892 | 48.659 | 82.918 | 420 | 7.82 | 2.12 |
| Ti | 1 | 1.814 | 30.892 | 48.659 | 82.918 | 420 | 7.82 | 2.12 |
| Ti | 1 | 1.814 | 30.894 | 48.660 | 82.919 | 420 | 7.82 | 2.12 |
| Ti | 1 | 1.814 | 30.896 | 48.662 | 82.920 | 420 | 7.82 | 2.12 |
| Ti | 1 | 1.814 | 30.898 | 48.662 | 82.920 | 420 | 7.82 | 2.12 |
| Ti | 1 | 1.814 | 30.896 | 48.661 | 82.920 | 420 | 7.82 | 2.12 |
| Ti | 1 | 1.814 | 30.894 | 48.661 | 82.919 | 420 | 7.82 | 2.12 |
| Ti | 1 | 1.814 | 30.894 | 48.660 | 82.919 | 420 | 7.82 | 2.12 |
| Ti | 1 | 1.814 | 30.896 | 48.661 | 82.919 | 420 | 7.82 | 2.12 |
| Ti | 1 | 1.814 | 30.895 | 48.662 | 82.920 | 420 | 7.82 | 2.12 |
| Ti | 1 | 1.814 | 30.894 | 48.662 | 82.920 | 420 | 7.82 | 2.12 |
| Xe | 1 | 3.620 | 3.503 | 38.846 | 77.590 | 7 | 0.02 | 0.00 |
| Xe | 1 | 3.739 | 3.468 | 38.842 | 77.588 | 7 | 0.02 | 0.00 |
| Xe | 1 | 3.801 | 3.269 | 38.828 | 77.581 | 5 | 0.01 | 0.00 |
| Xe | 1 | 3.777 | 3.298 | 38.830 | 77.582 | 5 | 0.02 | 0.00 |
| Xe | 1 | 3.742 | 3.468 | 38.842 | 77.588 | 7 | 0.02 | 0.00 |
| Xe | 1 | 3.620 | 3.503 | 38.846 | 77.590 | 7 | 0.02 | 0.00 |
| Xe | 1 | 3.619 | 3.504 | 38.846 | 77.590 | 7 | 0.02 | 0.00 |
| Xe | 1 | 3.615 | 3.541 | 38.849 | 77.591 | 7 | 0.02 | 0.01 |
| Xe | 1 | 3.781 | 3.298 | 38.830 | 77.582 | 5 | 0.02 | 0.00 |
| Xe | 1 | 3.619 | 3.506 | 38.846 | 77.590 | 7 | 0.02 | 0.00 |
| Xe | 1 | 3.613 | 3.541 | 38.849 | 77.591 | 7 | 0.02 | 0.01 |
| Xe | 1 | 3.801 | 3.270 | 38.828 | 77.581 | 5 | 0.01 | 0.00 |

### Limits

The motion is harmonic, so the peaks are symmetric. These values have no error bar of their own. For these phonons DFT's structure of S18 was relaxed afresh in the learned potential, which changed it by 1.9% in volume and up to 0.82 Å in an atom's place. The phonons are those of the result, which can differ from the search's structure too. The potential has no spins, so magnetic order, its heat capacity and its coupling to the lattice are left out. No separate long-range electric term is added to the phonons, so the splitting of longitudinal from transverse optical modes is missing at Γ and rough near it. The Xe–O shell has no clear end, as the next distance after 4.198 Å is 4.385 Å. A shell ends at the widest gap in its distances that begins within 1.35 times the shortest. For loose contacts a small change of structure can move that end far, so their counts and means can't be compared between polymorphs. The Xe–O contacts stop at 4.198 Å, and the next is at 4.385 Å. The Ti–Xe contacts stop at 5.821 Å, and the next is at 6.253 Å. The Xe–Xe contacts stop at 4.585 Å, and the next is at 5.976 Å.

## Optical properties of TiXeO3 in polymorph S18

It is one ordered structure, in space group P1.

#### Set-up

The cell has 60 atoms, and these vectors in Å, which fix the axes x, y and z and all fractional coordinates: a₁ = (7.4181, 0.0001, 0.0008); a₂ = (-0.0027, 8.9661, -0.0052); a₃ = (-0.8700, -2.9753, 21.0610). The ground state is that of r²SCAN+rVV10 in VASP, at 600 eV on a 3×2×1 mesh, with 456 valence electrons. No Hubbard U is added. The spins are in the lowest collinear order that was found for a cell of 60 atoms, with opposed sublattices.

```
       N       E                     dE             d eps       ncg     rms          rms(c)
DAV:   1     0.878790539047E+04    0.87879E+04   -0.20888E+05  5025   0.172E+03
DAV:   2     0.132432647141E+04   -0.74636E+04   -0.70853E+04  7845   0.101E+03
DAV:   3    -0.743135488489E+03   -0.20675E+04   -0.19906E+04  9120   0.624E+02
DAV:   4    -0.104249949899E+04   -0.29936E+03   -0.29062E+03  9120   0.222E+02
DAV:   5    -0.107808020343E+04   -0.35581E+02   -0.34611E+02  8760   0.801E+01
DAV:   6    -0.108406980872E+04   -0.59896E+01   -0.58274E+01  8760   0.272E+01    0.613E+01
DAV:   7    -0.813056845489E+03    0.27101E+03   -0.95180E+01  8265   0.590E+01    0.374E+01
DAV:   8    -0.798904368037E+03    0.14152E+02   -0.39207E+02  8700   0.788E+01    0.421E+01
DAV:   9    -0.787759078344E+03    0.11145E+02   -0.10961E+02  8520   0.800E+01    0.134E+01
DAV:  10    -0.793695982162E+03   -0.59369E+01   -0.41671E+01  8625   0.249E+01    0.177E+01
DAV:  11    -0.786598938228E+03    0.70970E+01   -0.15138E+01  8715   0.226E+01    0.551E+00
DAV:  12    -0.786478527082E+03    0.12041E+00   -0.44651E+00  8985   0.921E+00    0.206E+00
DAV:  13    -0.786572563760E+03   -0.94037E-01   -0.71831E-01  8745   0.337E+00    0.150E+00
DAV:  14    -0.786561961951E+03    0.10602E-01   -0.79543E-02  8940   0.148E+00    0.984E-01
DAV:  15    -0.786545752897E+03    0.16209E-01   -0.57097E-02  8625   0.131E+00    0.349E-01
DAV:  16    -0.786552906505E+03   -0.71536E-02   -0.33973E-02  8595   0.108E+00    0.736E-01
DAV:  17    -0.786541825467E+03    0.11081E-01   -0.16200E-02  8790   0.884E-01    0.216E-01
DAV:  18    -0.786539704734E+03    0.21207E-02   -0.61539E-03  8865   0.316E-01    0.131E-01
DAV:  19    -0.786539221681E+03    0.48305E-03   -0.46037E-03  8685   0.322E-01    0.150E-01
DAV:  20    -0.786538979173E+03    0.24251E-03   -0.10996E-03  8295   0.150E-01    0.159E-01
DAV:  21    -0.786538400654E+03    0.57852E-03   -0.78337E-04  7485   0.145E-01    0.773E-02
DAV:  22    -0.786538270134E+03    0.13052E-03   -0.53647E-04  8070   0.104E-01    0.253E-02
DAV:  23    -0.786538194212E+03    0.75922E-04   -0.24735E-05  3840   0.482E-02    0.221E-02
DAV:  24    -0.786538149545E+03    0.44666E-04   -0.14853E-04  5655   0.553E-02    0.147E-02
DAV:  25    -0.786538130176E+03    0.19369E-04   -0.34081E-05  4095   0.373E-02    0.974E-03
DAV:  26    -0.786538103346E+03    0.26831E-04   -0.69891E-05  4875   0.355E-02    0.802E-03
DAV:  27    -0.786538092498E+03    0.10848E-04   -0.26686E-05  3885   0.333E-02
   1 F= -.78653809E+03 E0= -.78653809E+03  d E =-.219290E-37  mag=     3.9999
```

Its density was then held while many empty bands were found on other meshes. ε₂ is the sum of the squared dipoles of all the vertical transitions at each energy, broadened by Gaussians of 0.1 eV, since tetrahedra need too much memory in so large a cell. This treats electrons and holes as independent, so it has no excitons, no local fields and no transitions that need a phonon. These are the optical run's main settings.

```
ENCUT = 600
NBANDS = 614
ISMEAR = 0
SIGMA = 0.1
ISPIN = 2
METAGGA = R2SCAN
LUSE_VDW = True
BPARAM = 11.95
CPARAM = 0.0093
ICHARG = 11
LOPTICS = True
OMEGAMAX = 120
NEDOS = 12001
CSHIFT = 1e-06
```

#### Convergence

On the 2×2×1 mesh VASP's real part begins with the static tensor:

```
  frequency dependent      REAL DIELECTRIC FUNCTION (independent particle, no local field effects) density-density
     E(ev)        X           Y           Z
    0.000000    3.016258    3.609555    2.795091
```

On the 3×3×1 mesh VASP's real part begins with the static tensor:

```
  frequency dependent      REAL DIELECTRIC FUNCTION (independent particle, no local field effects) density-density
     E(ev)        X           Y           Z
    0.000000    2.998392    3.606497    2.795793
```

| Mesh | Distinct points | Bands | Complete to (eV) | Least direct gap (eV) | ε₁(0) along x | Along y | Along z | Mean |
| --- | --- | --- | --- | --- | --- | --- | --- | --- |
| 2×2×1 | 4 | 660 | 25.78 | 2.276 | 3.016 | 3.609 | 2.795 | 3.140 |
| 3×3×1 | 5 | 660 | 25.66 | 2.279 | 2.998 | 3.606 | 2.796 | 3.133 |

A run is complete up to its top band's lowest level, measured from the valence top. VASP rounds the number of bands up to suit its processors, so two meshes can have unlike numbers. The finer mesh is the one used from here on. As a check, the static limit was also summed directly from the dipoles at the mesh's points, as ε = 1 + (8π e²/V) Σ w r²/ΔE, where r² is the squared dipole as a mean over x, y and z, with e² = 14.400 eV Å, V = 1400.70 Å³ and w each point's weight with its spins. That gives 3.133, against 3.134 from VASP. Up to 23 eV, where both runs are complete, this sum is 3.067 on the coarser mesh and 3.060 on the finer. The table shows how this sum and the oscillator strengths build up with the transitions' energy.

| Up to (eV) | ε₁(0) so far | Electrons' worth of strength |
| --- | --- | --- |
| 3 | 1.000 | 0.00 |
| 4 | 1.037 | 0.51 |
| 5 | 1.277 | 5.64 |
| 6 | 1.595 | 15.25 |
| 7 | 1.732 | 21.09 |
| 8 | 1.927 | 32.55 |
| 9 | 2.136 | 47.81 |
| 10 | 2.356 | 68.08 |
| 12 | 2.660 | 104.66 |
| 14 | 2.805 | 129.09 |
| 16 | 2.891 | 148.92 |
| 18 | 2.955 | 167.51 |
| 20 | 3.007 | 186.43 |
| 22 | 3.045 | 203.50 |
| 24 | 3.071 | 217.49 |
| 26 | 3.089 | 228.64 |
| 28 | 3.100 | 236.74 |
| 30 | 3.104 | 240.41 |
| all | 3.133 | 285.25 |

A complete set of bands would give about the cell's 456 electrons, so 171 are missing, all in transitions above 25.66 eV. One electron's strength at the energy ΔE adds (4π e² ħ²/mV)/ΔE² = 0.98 eV²/ΔE² to the static permittivity. So the permittivity here is too low, by at most 171 × 0.98/25.66² = 0.26, and by less as far as those transitions lie higher.

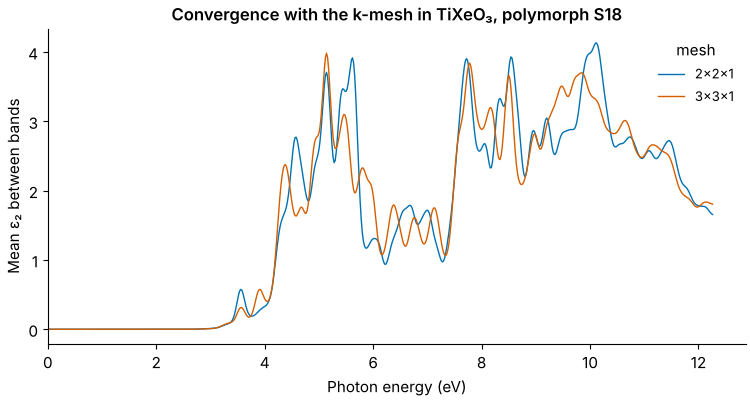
The mean ε₂ of transitions between bands on each k-mesh, as calculated, with no shift and no further smoothing.

#### The gap

The band edges were sought on the finer mesh and in a further run at the held density, at Γ and at the band edges' own points. These are VASP's levels in eV round the gap, where the edges and the least direct gap lie.

```
 spin component 1
 k-point     3 :       0.0000    0.3333    0.0000
  band No.  band energies     occupation
    229      -1.2893      1.00000
    230      -1.2735      1.00000
    231       1.0270      0.00000
    232       1.0278      0.00000
 spin component 1
 k-point     1 :       0.0000    0.0000    0.0000
  band No.  band energies     occupation
    229      -1.2856      1.00000
    230      -1.2762      1.00000
    231       1.0030      0.00000
    232       1.2089      0.00000
```

So r²SCAN+rVV10 has the valence top at (0, 0.333, 0), spin 1 and the conduction bottom at Γ, spin 1, and its gap is 1.0030 − (-1.2735) = 2.276 eV. The least direct gap is 2.279 eV, at Γ, spin 1.

A semilocal functional tends to make gaps too narrow, so the levels were calculated again in the hybrid HSE06. A gap needs fewer k-points than a spectrum does. It was run at 500 eV on a 2×2×1 mesh, with the band edges' own points added at no weight where the mesh lacks them. r²SCAN was run first with the same settings and no rVV10, to give the starting orbitals and a gap to compare with.

```
 spin component 1
 k-point     1 :       0.0000    0.0000    0.0000
  band No.  band energies     occupation
    229      -1.2943      1.00000
    230      -1.2847      1.00000
    231       1.0094      0.00000
    232       1.2189      0.00000
 k-point     2 :       0.5000    0.0000    0.0000
  band No.  band energies     occupation
    229      -1.3116      1.00000
    230      -1.2922      1.00000
    231       1.3734      0.00000
    232       1.3742      0.00000
 k-point     3 :       0.0000    0.5000    0.0000
  band No.  band energies     occupation
    229      -1.2991      1.00000
    230      -1.2810      1.00000
    231       1.0152      0.00000
    232       1.0163      0.00000
 k-point     4 :       0.5000    0.5000    0.0000
  band No.  band energies     occupation
    229      -1.3130      1.00000
    230      -1.2984      1.00000
    231       1.3862      0.00000
    232       1.3866      0.00000
 spin component 2
 k-point     1 :       0.0000    0.0000    0.0000
  band No.  band energies     occupation
    225      -1.3615      1.00000
    226      -1.2972      1.00000
    227       1.0094      0.00000
    228       1.2189      0.00000
 k-point     2 :       0.5000    0.0000    0.0000
  band No.  band energies     occupation
    225      -1.3766      1.00000
    226      -1.2969      1.00000
    227       1.3734      0.00000
    228       1.3742      0.00000
 k-point     3 :       0.0000    0.5000    0.0000
  band No.  band energies     occupation
    225      -1.3644      1.00000
    226      -1.3002      1.00000
    227       1.0152      0.00000
    228       1.0163      0.00000
 k-point     4 :       0.5000    0.5000    0.0000
  band No.  band energies     occupation
    225      -1.3811      1.00000
    226      -1.3016      1.00000
    227       1.3861      0.00000
    228       1.3866      0.00000
```

Its gap is 1.0094 − (-1.2810) = 2.290 eV, and its least direct gap among these few points 2.294 eV. The hybrid then took these settings and cycles.

```
ENCUT = 500
NBANDS = 285
ISPIN = 2
GGA = PE
LHFCALC = True
HFSCREEN = 0.20787
PRECFOCK = Fast
```

```
       N       E                     dE             d eps       ncg     rms          rms(c)
DAV:   1    -0.508227946841E+03   -0.50823E+03   -0.11243E+01  7110   0.205E+01    0.726E+00
DAV:   2    -0.508085895057E+03    0.14205E+00   -0.73143E-01  8385   0.478E+00    0.559E+00
DAV:   3    -0.508009978088E+03    0.75917E-01   -0.28775E-01  8625   0.291E+00    0.426E+00
DAV:   4    -0.508005023256E+03    0.49548E-02   -0.47992E-02  8280   0.119E+00    0.321E+00
DAV:   5    -0.507991200290E+03    0.13823E-01   -0.20567E-02  7395   0.587E-01    0.234E+00
DAV:   6    -0.507987639185E+03    0.35611E-02   -0.10566E-02  6375   0.374E-01    0.172E+00
DAV:   7    -0.507986135413E+03    0.15038E-02   -0.18933E-03  3930   0.282E-01    0.128E+00
DAV:   8    -0.507985270611E+03    0.86480E-03   -0.21944E-03  3945   0.233E-01    0.956E-01
DAV:   9    -0.507984864058E+03    0.40655E-03   -0.86394E-04  3165   0.243E-01
   1 F= -.50798486E+03 E0= -.50798486E+03  d E =-.793022E-59  mag=     4.0000
```

These are its levels at every point that was run.

```
 spin component 1
 k-point     1 :       0.0000    0.0000    0.0000
  band No.  band energies     occupation
    229      -2.2803      1.00000
    230      -2.2727      1.00000
    231       1.5359      0.00000
    232       1.7656      0.00000
 k-point     2 :       0.5000    0.0000    0.0000
  band No.  band energies     occupation
    229      -2.3719      1.00000
    230      -2.3285      1.00000
    231       1.9585      0.00000
    232       1.9592      0.00000
 k-point     3 :       0.0000    0.5000    0.0000
  band No.  band energies     occupation
    229      -2.3355      1.00000
    230      -2.3098      1.00000
    231       1.5478      0.00000
    232       1.5488      0.00000
 k-point     4 :       0.5000    0.5000    0.0000
  band No.  band energies     occupation
    229      -2.3515      1.00000
    230      -2.3418      1.00000
    231       1.9362      0.00000
    232       1.9369      0.00000
 spin component 2
 k-point     1 :       0.0000    0.0000    0.0000
  band No.  band energies     occupation
    225      -2.2855      1.00000
    226      -2.2833      1.00000
    227       1.5359      0.00000
    228       1.7656      0.00000
 k-point     2 :       0.5000    0.0000    0.0000
  band No.  band energies     occupation
    225      -2.3839      1.00000
    226      -2.3234      1.00000
    227       1.9584      0.00000
    228       1.9592      0.00000
 k-point     3 :       0.0000    0.5000    0.0000
  band No.  band energies     occupation
    225      -2.3514      1.00000
    226      -2.3105      1.00000
    227       1.5477      0.00000
    228       1.5487      0.00000
 k-point     4 :       0.5000    0.5000    0.0000
  band No.  band energies     occupation
    225      -2.3897      1.00000
    226      -2.3418      1.00000
    227       1.9361      0.00000
    228       1.9368      0.00000
```

The valence top lies at Γ in spin 1 and the conduction bottom at Γ in spin 1, so the gap is 1.5359 − (-2.2727) = 3.809 eV. Among these points the least direct gap is 3.809 eV, at Γ. At the same settings the hybrid thus changes the gap by +1.518 eV. Those settings, with no rVV10, a lower cutoff and fewer points, take the gap from r²SCAN+rVV10's 2.276 to 2.290 eV, which no error bar here covers. Against the gap of the spectrum's own bands, HSE06's lies 3.8086 − 2.2765 = 1.5321 eV higher. Moving all their empty levels up by that puts their least direct gap at 2.279 + 1.532 = 3.81 eV.

These are the gaps within each spin, from the levels of those two runs.

| Spin | r²SCAN (eV) | HSE06 (eV) | Change |
| --- | --- | --- | --- |
| 1 | 2.290 | 3.809 | +1.519 |
| 2 | 2.306 | 3.820 | +1.514 |

For an error bar both were run again on a 2×1×1 mesh. First r²SCAN, then HSE06:

```
 spin component 1
 k-point     1 :       0.0000    0.0000    0.0000
  band No.  band energies     occupation
    229      -1.2989      1.00000
    230      -1.2910      1.00000
    231       1.0320      0.00000
    232       1.2359      0.00000
```

```
 spin component 1
 k-point     1 :       0.0000    0.0000    0.0000
  band No.  band energies     occupation
    229      -2.2717      1.00000
    230      -2.2650      1.00000
    231       1.5606      0.00000
    232       1.7870      0.00000
```

Here the gaps are 1.0320 − (-1.2910) = 2.323 eV and 1.5606 − (-2.2650) = 3.826 eV, so the hybrid's change is +1.503 eV. HSE06's gaps on the two meshes differ by |3.8086 − 3.8256| = 0.0170 eV.

Spin–orbit coupling was left out, since no p, d or f shell of arsenic or a heavier element makes up 5% of either band edge.

#### Which transitions are allowed

A transition's oscillator strength along an axis is f = ΔE |r|² / (ħ²/2m), with r the dipole between its two states, read from VASP's file WAVEDER. It is added up over degenerate levels, for one spin. ħ²/2m is 3.810 eV Å². Here and below, physical constants are CODATA's. V1 is the highest filled band and C1 the lowest empty one. Here a transition counts as allowed if f reaches 0.05 along some axis, as forbidden if it stays under 0.001, and as weak in between. These are the lowest at the points of the further run, among those from at most the 11 highest filled bands to at most the 7 lowest empty ones, with r²SCAN+rVV10's own energies.

At Γ:

| ΔE (eV) | Spin | From | To | r² along x, y, z (Å²) | f along x | f along y | f along z | Kind |
| --- | --- | --- | --- | --- | --- | --- | --- | --- |
| 2.279 | 1 | V1 (O p 94%) | C1 (Ti d 98%) | 0.0000, 0.0000, 0.0000 | 0.0000 | 0.0000 | 0.0000 | forbidden |
| 2.289 | 1 | V2 (O p 95%) | C1 (Ti d 98%) | 0.0000, 0.0000, 0.0000 | 0.0000 | 0.0000 | 0.0000 | forbidden |
| 2.292 | 2 | V1 (O p 94%) | C1 (Ti d 98%) | 0.0000, 0.0000, 0.0000 | 0.0000 | 0.0000 | 0.0000 | forbidden |
| 2.341 | 1 | V3 (O p 95%) | C1 (Ti d 98%) | 0.0000, 0.0000, 0.0000 | 0.0000 | 0.0000 | 0.0000 | forbidden |
| 2.356 | 2 | V2 (O p 95%) | C1 (Ti d 98%) | 0.0000, 0.0000, 0.0000 | 0.0000 | 0.0000 | 0.0000 | forbidden |
| 2.373 | 1 | V4 (O p 96%) | C1 (Ti d 98%) | 0.0000, 0.0000, 0.0000 | 0.0000 | 0.0000 | 0.0000 | forbidden |
| 2.376 | 1 | V5 (O p 96%) | C1 (Ti d 98%) | 0.0000, 0.0000, 0.0000 | 0.0000 | 0.0000 | 0.0000 | forbidden |
| 2.396 | 1 | V6 (O p 97%) | C1 (Ti d 98%) | 0.0000, 0.0000, 0.0000 | 0.0000 | 0.0000 | 0.0000 | forbidden |
| 2.414 | 1 | V7 (O p 96%) | C1 (Ti d 98%) | 0.0000, 0.0000, 0.0000 | 0.0000 | 0.0000 | 0.0000 | forbidden |
| 2.440 | 1 | V8 (O p 95%) | C1 (Ti d 98%) | 0.0000, 0.0000, 0.0000 | 0.0000 | 0.0000 | 0.0000 | forbidden |
| 2.448 | 2 | V3 (O p 96%) | C1 (Ti d 98%) | 0.0000, 0.0000, 0.0000 | 0.0000 | 0.0000 | 0.0000 | forbidden |
| 2.486 | 1 | V1 (O p 94%) | C2+3+4+5 (Ti d 91%) | 0.0000, 0.0000, 0.0004 | 0.0000 | 0.0000 | 0.0003 | forbidden |

The lowest transition, at Γ, goes from O p 94% to Ti d 98%. It is forbidden. None of the transitions listed is allowed.

#### The spectrum

These are rows of VASP's imaginary part, every 0.1 eV and then every 0.5, on the 3×3×1 mesh, from just under the gap, before any shift.

```
  frequency dependent IMAGINARY DIELECTRIC FUNCTION (independent particle, no local field effects) density-density
     E(ev)      X         Y         Z
    2.000000    0.000000    0.000000    0.000000
    2.100000    0.000001    0.000001    0.000002
    2.200000    0.000016    0.000017    0.000062
    2.300000    0.000092    0.000083    0.000368
    2.400000    0.000220    0.000165    0.001152
    2.500000    0.000413    0.000347    0.002692
    2.600000    0.000409    0.000847    0.003500
    2.700000    0.000321    0.001744    0.002968
    2.800000    0.000558    0.005458    0.003155
    2.900000    0.001485    0.010392    0.007770
    3.000000    0.003312    0.009206    0.014070
    3.100000    0.012912    0.011664    0.030904
    3.200000    0.044071    0.027270    0.075496
    3.300000    0.095615    0.044376    0.105776
    3.400000    0.152372    0.057071    0.116612
    3.500000    0.519103    0.099564    0.119651
    3.600000    0.578911    0.177519    0.111628
    3.700000    0.177373    0.226174    0.115591
    3.800000    0.467495    0.317494    0.141899
    3.900000    1.028116    0.487945    0.205668
    4.000000    0.495347    0.569006    0.258263
    4.100000    0.375772    0.708042    0.323040
    4.200000    1.355838    1.538246    0.382093
    4.300000    2.574618    3.153034    0.441503
    4.400000    2.771700    3.742572    0.533952
    4.500000    1.917705    2.950370    0.717850
    4.600000    1.543510    2.660882    0.759078
    4.700000    1.217786    3.285932    0.695453
    4.800000    1.052464    3.280465    0.985231
    4.900000    1.570807    4.661185    1.609554
    5.000000    1.224198    5.806320    1.374334
    5.100000    1.116566    8.602966    1.457494
    5.200000    1.287795    7.820768    1.497054
    5.300000    1.473466    5.249471    1.222504
    5.400000    1.868830    5.802169    1.106482
    5.500000    2.640041    5.319971    1.061380
    5.600000    3.083440    2.608820    1.055551
    5.700000    3.375093    1.802618    0.917962
    5.800000    2.968022    2.767511    1.237513
    5.900000    2.203704    2.920098    1.397325
    6.000000    1.823154    2.764041    1.250355
    6.100000    1.055738    1.668980    0.967284
    6.200000    0.961509    1.506001    0.927017
    6.300000    1.909375    1.683961    1.102223
    6.400000    2.379899    1.276708    1.562368
    6.500000    1.443936    1.393135    1.516656
    6.600000    0.931046    1.168342    1.506196
    6.700000    1.072987    1.724613    1.655022
    6.800000    1.199405    1.928965    1.557115
    6.900000    0.971305    1.661782    1.225913
    7.000000    1.390023    1.996569    0.706906
    7.100000    2.330880    1.889531    1.006645
    7.200000    1.838187    1.160219    1.579095
    7.300000    1.271337    0.680201    1.303711
    7.400000    1.657271    0.859083    1.282158
    7.500000    2.455856    2.307886    1.813599
    7.600000    2.636073    3.633359    2.316044
    7.700000    2.241582    5.203086    2.803346
    7.800000    2.734533    5.893464    2.852555
    7.900000    2.663114    3.758397    3.041916
    8.000000    1.860070    3.497894    3.326625
    8.100000    1.649318    4.017320    3.620620
    8.200000    1.876008    4.031306    3.492745
    8.300000    2.315422    2.551371    2.674900
    8.400000    2.941465    2.779520    2.725161
    8.500000    3.003408    4.409343    3.542854
    8.600000    2.168646    3.510996    2.634979
    8.700000    1.717998    2.713325    1.918402
    8.800000    1.641213    3.044602    1.880385
    8.900000    1.960841    3.250423    2.570232
    9.000000    2.684414    2.648766    3.069267
    9.100000    2.261262    2.290826    3.350688
    9.200000    2.396171    2.597624    3.841251
    9.300000    3.336800    2.863124    3.159007
    9.400000    3.869460    3.107173    3.081037
    9.500000    3.493836    3.758387    3.236710
    9.600000    2.934532    4.222669    2.957775
    9.700000    3.418384    4.521943    2.830057
    9.800000    3.685329    4.260109    3.142161
    9.900000    3.593004    3.498722    3.846345
   10.000000    3.597230    2.649511    3.950408
   10.100000    3.221467    2.474223    4.244626
   10.200000    2.937187    2.394872    4.110680
   10.300000    2.969820    2.107693    3.678982
   10.400000    2.931139    2.076256    3.470000
   10.500000    2.832567    2.329157    3.368341
   10.600000    3.041073    2.609020    3.248976
   10.700000    3.049362    2.684801    3.148833
   10.800000    2.718242    2.550328    2.797789
   10.900000    2.492463    2.614065    2.440447
   11.000000    2.437332    2.619744    2.455753
   11.100000    2.769485    2.641778    2.506561
   11.200000    2.983812    2.608835    2.366084
   11.300000    3.023218    2.560207    2.204148
   11.400000    2.908589    2.441973    2.253260
   11.500000    2.566302    2.318894    2.370955
   11.600000    2.190600    2.082280    2.160938
   11.700000    1.987429    1.915398    1.982442
   11.800000    1.925724    1.839259    1.934178
   11.900000    1.846777    1.712231    1.867804
   12.000000    1.839550    1.606262    1.846231
   12.100000    1.982345    1.578589    1.912643
   12.200000    2.100482    1.546409    1.829224
   12.500000    1.476115    1.700231    1.954099
   13.000000    1.466634    1.424035    1.703865
   13.500000    1.153854    1.082666    1.226472
   14.000000    1.099272    1.156582    1.009527
   14.500000    0.954612    1.033761    0.906821
   15.000000    0.949818    1.013057    0.833342
   15.500000    1.692362    1.228071    1.640644
   16.000000    0.799506    0.905882    0.830426
   16.500000    0.842134    0.895361    0.826263
   17.000000    0.886883    1.037118    0.742953
   17.500000    0.823864    0.899299    0.727973
   18.000000    0.882015    0.841453    0.705596
   18.500000    0.750264    0.826507    0.679580
   19.000000    0.766272    0.984307    0.726336
   19.500000    0.648622    0.928455    0.701317
   20.000000    0.628252    0.740794    0.656109
   20.500000    0.605519    0.638184    0.609310
   21.000000    0.620084    0.656642    0.795242
   21.500000    0.670874    0.493013    0.609285
   22.000000    0.685325    0.487181    0.572351
   22.500000    0.540219    0.532030    0.567374
   23.000000    0.449940    0.444066    0.441406
```

Every transition under 30 eV was moved up by the 1.532 eV that brings the gap to HSE06's, with its dipole kept, and ε₁ was found again. That takes the mean static permittivity from 3.13 to 2.79, with principal values from 2.54 to 3.16.

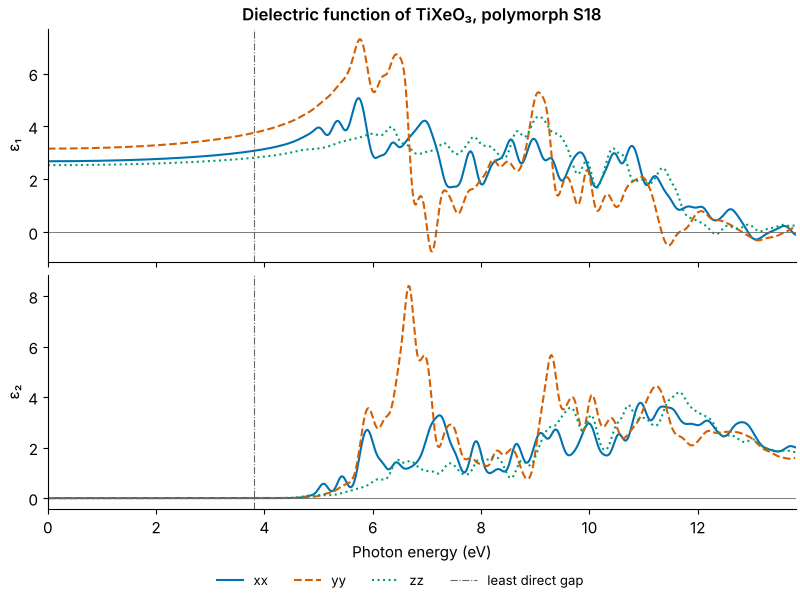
The real (top) and imaginary (bottom) diagonal parts of the dielectric tensor from independent transitions in r²SCAN+rVV10, moved up by 1.53 eV to HSE06's gap, smoothed by 0.05 eV.

The table gives the tensor that results, in the axes above, each value as a mean over 0.02 eV. The complex index is n + ik = √ε, the absorption coefficient is α = 4πk/λ, and the reflectance face on is |(√ε − 1)/(√ε + 1)|². In the table n, k and α are those of the mean of the tensor's diagonal, and R is the mean over its three principal polarisations.

| Energy (eV) | ε₁ xx | ε₁ yy | ε₁ zz | ε₁ xy | ε₁ xz | ε₁ yz | ε₂ xx | ε₂ yy | ε₂ zz | ε₂ xy | ε₂ xz | ε₂ yz | n | k | α (1/µm) | R (%) |
| --- | --- | --- | --- | --- | --- | --- | --- | --- | --- | --- | --- | --- | --- | --- | --- | --- |
| 0.0 | 2.68 | 3.16 | 2.54 | -0.01 | 0.01 | 0.01 | 0.00 | 0.00 | 0.00 | 0.00 | 0.00 | 0.00 | 1.672 | 0.000 | 0.00 | 6.3 |
| 0.5 | 2.69 | 3.17 | 2.54 | -0.01 | 0.01 | 0.01 | 0.00 | 0.00 | 0.00 | 0.00 | 0.00 | 0.00 | 1.673 | 0.000 | 0.00 | 6.3 |
| 1.0 | 2.70 | 3.19 | 2.55 | -0.01 | 0.01 | 0.01 | 0.00 | 0.00 | 0.00 | 0.00 | 0.00 | 0.00 | 1.678 | 0.000 | 0.00 | 6.4 |
| 1.5 | 2.73 | 3.23 | 2.57 | -0.01 | 0.01 | 0.01 | 0.00 | 0.00 | 0.00 | 0.00 | 0.00 | 0.00 | 1.686 | 0.000 | 0.00 | 6.5 |
| 2.0 | 2.77 | 3.29 | 2.60 | -0.01 | 0.01 | 0.01 | 0.00 | 0.00 | 0.00 | 0.00 | 0.00 | 0.00 | 1.699 | 0.000 | 0.00 | 6.7 |
| 2.5 | 2.82 | 3.37 | 2.64 | -0.01 | 0.01 | 0.01 | 0.00 | 0.00 | 0.00 | 0.00 | 0.00 | 0.00 | 1.715 | 0.000 | 0.00 | 6.9 |
| 2.9 | 2.88 | 3.45 | 2.68 | -0.01 | 0.01 | 0.01 | 0.00 | 0.00 | 0.00 | 0.00 | 0.00 | 0.00 | 1.733 | 0.000 | 0.00 | 7.2 |
| 3.0 | 2.89 | 3.48 | 2.69 | -0.01 | 0.01 | 0.01 | 0.00 | 0.00 | 0.00 | 0.00 | 0.00 | 0.00 | 1.738 | 0.000 | 0.00 | 7.2 |
| 3.1 | 2.91 | 3.51 | 2.70 | -0.01 | 0.01 | 0.01 | 0.00 | 0.00 | 0.00 | 0.00 | 0.00 | 0.00 | 1.744 | 0.000 | 0.00 | 7.3 |
| 3.2 | 2.93 | 3.54 | 2.72 | -0.02 | 0.01 | 0.01 | 0.00 | 0.00 | 0.00 | 0.00 | 0.00 | 0.00 | 1.750 | 0.000 | 0.00 | 7.4 |
| 3.3 | 2.95 | 3.57 | 2.73 | -0.02 | 0.01 | 0.01 | 0.00 | 0.00 | 0.00 | 0.00 | 0.00 | 0.00 | 1.756 | 0.000 | 0.00 | 7.5 |
| 3.4 | 2.97 | 3.60 | 2.75 | -0.02 | 0.01 | 0.01 | 0.00 | 0.00 | 0.00 | 0.00 | 0.00 | 0.00 | 1.762 | 0.000 | 0.00 | 7.6 |
| 3.5 | 3.00 | 3.63 | 2.76 | -0.02 | 0.00 | 0.01 | 0.00 | 0.00 | 0.00 | 0.00 | 0.00 | 0.00 | 1.769 | 0.000 | 0.00 | 7.7 |
| 3.6 | 3.02 | 3.67 | 2.78 | -0.02 | 0.00 | 0.01 | 0.00 | 0.00 | 0.00 | 0.00 | 0.00 | 0.00 | 1.777 | 0.000 | 0.00 | 7.8 |
| 3.7 | 3.05 | 3.71 | 2.80 | -0.02 | 0.00 | 0.01 | 0.00 | 0.00 | 0.00 | 0.00 | 0.00 | 0.00 | 1.785 | 0.000 | 0.00 | 7.9 |
| 3.8 | 3.08 | 3.76 | 2.82 | -0.02 | 0.00 | 0.01 | 0.00 | 0.00 | 0.00 | 0.00 | 0.00 | 0.00 | 1.793 | 0.000 | 0.00 | 8.0 |
| 3.9 | 3.11 | 3.80 | 2.84 | -0.02 | 0.00 | 0.01 | 0.00 | 0.00 | 0.00 | 0.00 | 0.00 | 0.00 | 1.803 | 0.000 | 0.00 | 8.2 |
| 4.0 | 3.14 | 3.85 | 2.86 | -0.02 | 0.00 | 0.01 | 0.00 | 0.00 | 0.00 | 0.00 | 0.00 | 0.00 | 1.813 | 0.000 | 0.01 | 8.3 |
| 4.1 | 3.18 | 3.91 | 2.88 | -0.02 | 0.00 | 0.01 | 0.00 | 0.00 | 0.00 | 0.00 | 0.00 | 0.00 | 1.824 | 0.000 | 0.02 | 8.5 |
| 4.2 | 3.23 | 3.97 | 2.91 | -0.02 | 0.00 | 0.01 | 0.00 | 0.00 | 0.00 | 0.00 | 0.00 | 0.00 | 1.836 | 0.000 | 0.02 | 8.6 |
| 4.3 | 3.27 | 4.04 | 2.94 | -0.02 | 0.00 | 0.01 | 0.00 | 0.00 | 0.00 | 0.00 | 0.00 | 0.00 | 1.849 | 0.001 | 0.03 | 8.8 |
| 4.4 | 3.33 | 4.11 | 2.98 | -0.02 | 0.00 | 0.01 | 0.00 | 0.01 | 0.01 | 0.00 | 0.00 | 0.00 | 1.864 | 0.001 | 0.06 | 9.0 |
| 4.5 | 3.40 | 4.19 | 3.02 | -0.02 | 0.00 | 0.01 | 0.00 | 0.01 | 0.01 | 0.00 | 0.00 | 0.00 | 1.880 | 0.002 | 0.10 | 9.3 |
| 4.6 | 3.48 | 4.29 | 3.07 | -0.02 | -0.01 | 0.02 | 0.01 | 0.01 | 0.02 | 0.00 | 0.00 | 0.00 | 1.900 | 0.004 | 0.17 | 9.6 |
| 4.7 | 3.58 | 4.40 | 3.12 | -0.02 | -0.02 | 0.02 | 0.03 | 0.02 | 0.06 | 0.00 | -0.01 | 0.00 | 1.923 | 0.010 | 0.46 | 9.9 |
| 4.8 | 3.68 | 4.52 | 3.13 | -0.02 | 0.00 | 0.01 | 0.08 | 0.04 | 0.10 | 0.00 | -0.03 | 0.01 | 1.944 | 0.019 | 0.91 | 10.2 |
| 4.9 | 3.81 | 4.65 | 3.15 | -0.02 | 0.01 | 0.01 | 0.12 | 0.05 | 0.11 | 0.00 | -0.03 | 0.01 | 1.967 | 0.024 | 1.21 | 10.5 |
| 5.0 | 4.03 | 4.82 | 3.16 | -0.02 | 0.03 | 0.01 | 0.35 | 0.08 | 0.12 | 0.00 | -0.03 | 0.01 | 2.001 | 0.046 | 2.33 | 11.1 |
| 5.1 | 3.74 | 4.99 | 3.20 | -0.02 | 0.04 | 0.00 | 0.67 | 0.15 | 0.11 | 0.00 | -0.01 | 0.00 | 1.996 | 0.078 | 4.05 | 11.0 |
| 5.2 | 3.65 | 5.15 | 3.26 | -0.02 | 0.03 | 0.01 | 0.27 | 0.21 | 0.11 | 0.00 | 0.00 | 0.00 | 2.005 | 0.050 | 2.62 | 11.1 |
| 5.3 | 4.19 | 5.39 | 3.33 | -0.02 | 0.02 | 0.01 | 0.29 | 0.28 | 0.13 | 0.00 | 0.00 | -0.01 | 2.075 | 0.056 | 2.99 | 12.1 |
| 5.4 | 4.20 | 5.64 | 3.41 | -0.02 | 0.02 | 0.01 | 0.95 | 0.44 | 0.19 | 0.00 | 0.00 | -0.01 | 2.105 | 0.124 | 6.80 | 12.7 |
| 5.5 | 3.71 | 5.86 | 3.46 | -0.02 | 0.01 | 0.03 | 0.70 | 0.55 | 0.24 | 0.00 | 0.00 | -0.01 | 2.087 | 0.120 | 6.66 | 12.3 |
| 5.6 | 4.27 | 6.30 | 3.51 | -0.02 | 0.02 | 0.04 | 0.31 | 0.63 | 0.30 | 0.00 | 0.00 | 0.01 | 2.169 | 0.095 | 5.41 | 13.4 |
| 5.7 | 5.13 | 7.13 | 3.55 | -0.02 | 0.03 | 0.03 | 0.90 | 1.14 | 0.37 | 0.01 | 0.01 | 0.03 | 2.302 | 0.174 | 10.06 | 15.4 |
| 5.8 | 4.96 | 7.41 | 3.61 | -0.04 | 0.01 | 0.01 | 2.28 | 2.68 | 0.42 | 0.00 | 0.02 | 0.03 | 2.340 | 0.383 | 22.53 | 16.7 |
| 5.9 | 3.74 | 6.20 | 3.68 | -0.03 | 0.01 | 0.01 | 2.86 | 3.74 | 0.50 | -0.03 | 0.01 | 0.02 | 2.198 | 0.539 | 32.21 | 16.4 |
| 6.0 | 2.76 | 5.13 | 3.74 | -0.02 | 0.00 | -0.01 | 2.21 | 3.22 | 0.65 | -0.01 | 0.00 | 0.03 | 2.031 | 0.499 | 30.34 | 14.2 |
| 6.1 | 2.87 | 5.57 | 3.65 | -0.01 | 0.01 | -0.02 | 1.55 | 2.58 | 0.78 | 0.00 | -0.01 | 0.01 | 2.047 | 0.400 | 24.73 | 13.1 |
| 6.2 | 2.88 | 5.98 | 3.68 | -0.03 | 0.02 | -0.02 | 1.39 | 3.18 | 0.71 | 0.01 | -0.01 | -0.01 | 2.088 | 0.421 | 26.46 | 13.6 |
| 6.3 | 3.23 | 6.03 | 3.98 | -0.03 | 0.02 | 0.00 | 1.01 | 3.21 | 0.83 | -0.01 | 0.00 | -0.02 | 2.137 | 0.394 | 25.16 | 14.1 |
| 6.4 | 3.46 | 6.84 | 3.95 | -0.02 | 0.01 | 0.01 | 1.47 | 4.11 | 1.47 | -0.01 | 0.00 | -0.02 | 2.241 | 0.525 | 34.04 | 16.1 |
| 6.5 | 3.13 | 6.59 | 3.35 | -0.02 | 0.02 | 0.03 | 1.32 | 5.52 | 1.50 | -0.01 | 0.00 | -0.01 | 2.183 | 0.637 | 41.95 | 15.9 |
| 6.6 | 3.41 | 6.21 | 3.38 | -0.02 | 0.01 | 0.02 | 1.13 | 7.63 | 1.37 | -0.01 | 0.00 | 0.01 | 2.217 | 0.762 | 50.96 | 17.4 |
| 6.7 | 3.65 | 2.00 | 3.15 | -0.02 | 0.01 | 0.00 | 1.22 | 8.81 | 1.52 | 0.00 | -0.01 | 0.00 | 1.972 | 0.976 | 66.31 | 19.3 |
| 6.8 | 3.88 | 0.82 | 2.94 | -0.03 | 0.02 | 0.02 | 1.37 | 5.54 | 1.30 | 0.00 | 0.00 | 0.00 | 1.772 | 0.772 | 53.19 | 17.0 |
| 6.9 | 4.18 | 1.65 | 2.98 | -0.03 | 0.02 | 0.01 | 1.70 | 5.46 | 1.13 | 0.00 | 0.00 | 0.00 | 1.866 | 0.741 | 51.79 | 16.6 |
| 7.0 | 4.25 | 0.17 | 3.06 | -0.03 | 0.02 | 0.01 | 2.43 | 5.81 | 1.05 | -0.01 | 0.00 | -0.01 | 1.799 | 0.861 | 61.06 | 19.1 |
| 7.1 | 3.66 | -1.13 | 3.08 | -0.02 | 0.02 | 0.02 | 3.04 | 3.53 | 1.09 | 0.00 | 0.00 | 0.00 | 1.586 | 0.805 | 57.90 | 20.2 |
| 7.2 | 3.09 | 0.53 | 3.15 | -0.03 | 0.02 | 0.02 | 3.28 | 1.72 | 0.92 | 0.01 | 0.00 | 0.00 | 1.621 | 0.608 | 44.34 | 12.9 |
| 7.3 | 2.08 | 1.76 | 3.44 | -0.03 | 0.02 | 0.02 | 3.22 | 2.49 | 1.12 | 0.00 | 0.00 | 0.00 | 1.695 | 0.671 | 49.68 | 13.5 |
| 7.4 | 1.63 | 1.42 | 3.24 | -0.03 | 0.02 | 0.02 | 2.35 | 2.91 | 1.41 | 0.00 | 0.00 | 0.00 | 1.606 | 0.692 | 51.94 | 13.1 |
| 7.5 | 1.76 | 0.95 | 2.97 | -0.03 | 0.02 | 0.02 | 1.91 | 2.94 | 1.34 | 0.00 | 0.00 | 0.00 | 1.531 | 0.674 | 51.22 | 12.4 |
| 7.6 | 1.72 | 0.59 | 2.95 | -0.04 | 0.02 | 0.02 | 1.33 | 1.99 | 1.02 | 0.00 | 0.00 | 0.00 | 1.419 | 0.510 | 39.32 | 9.7 |
| 7.7 | 2.53 | 1.31 | 3.20 | -0.04 | 0.02 | 0.02 | 0.86 | 1.45 | 0.93 | 0.00 | 0.00 | 0.00 | 1.570 | 0.344 | 26.82 | 7.6 |
| 7.8 | 3.25 | 1.66 | 3.51 | -0.04 | 0.02 | 0.02 | 1.58 | 1.66 | 0.95 | 0.00 | 0.00 | 0.00 | 1.723 | 0.405 | 32.00 | 9.8 |
| 7.9 | 2.55 | 1.65 | 3.64 | -0.05 | 0.02 | 0.02 | 2.47 | 1.42 | 1.46 | 0.00 | 0.00 | 0.00 | 1.700 | 0.525 | 42.07 | 10.6 |
| 8.0 | 1.64 | 2.04 | 3.30 | -0.04 | 0.03 | 0.03 | 1.76 | 1.38 | 1.56 | 0.00 | 0.00 | 0.00 | 1.602 | 0.489 | 39.61 | 9.0 |
| 8.1 | 2.08 | 2.23 | 3.26 | -0.05 | 0.03 | 0.03 | 0.97 | 1.21 | 1.49 | 0.00 | 0.00 | 0.00 | 1.631 | 0.376 | 30.84 | 7.6 |
| 8.2 | 2.60 | 2.87 | 3.23 | -0.06 | 0.03 | 0.03 | 1.00 | 1.49 | 1.63 | 0.01 | 0.00 | 0.00 | 1.747 | 0.393 | 32.70 | 9.2 |
| 8.3 | 2.76 | 2.52 | 2.99 | -0.07 | 0.04 | 0.03 | 1.19 | 2.02 | 1.61 | 0.00 | 0.00 | 0.00 | 1.724 | 0.466 | 39.22 | 9.8 |
| 8.4 | 2.80 | 2.50 | 2.74 | -0.06 | 0.04 | 0.04 | 1.04 | 1.63 | 1.40 | -0.01 | 0.00 | -0.01 | 1.685 | 0.403 | 34.35 | 8.7 |
| 8.5 | 3.46 | 2.75 | 2.93 | -0.07 | 0.05 | 0.05 | 1.11 | 1.86 | 0.80 | 0.01 | 0.01 | -0.01 | 1.781 | 0.354 | 30.48 | 9.6 |
| 8.6 | 3.53 | 2.41 | 3.70 | -0.10 | 0.05 | 0.06 | 2.09 | 1.99 | 0.79 | -0.01 | 0.02 | 0.01 | 1.846 | 0.440 | 38.38 | 11.5 |
| 8.7 | 2.57 | 2.25 | 3.87 | -0.09 | 0.05 | 0.06 | 2.14 | 1.42 | 1.48 | 0.00 | 0.00 | 0.01 | 1.767 | 0.475 | 41.92 | 10.6 |
| 8.8 | 2.67 | 2.85 | 3.51 | -0.14 | 0.08 | 0.07 | 1.38 | 0.80 | 1.46 | 0.00 | 0.01 | 0.01 | 1.768 | 0.343 | 30.58 | 9.1 |
| 8.9 | 3.41 | 3.99 | 3.86 | -0.18 | 0.10 | 0.09 | 1.43 | 0.70 | 1.22 | -0.03 | 0.02 | 0.01 | 1.958 | 0.285 | 25.74 | 11.4 |
| 9.0 | 3.61 | 5.29 | 4.36 | -0.24 | 0.15 | 0.13 | 2.24 | 1.70 | 1.61 | -0.04 | 0.09 | 0.03 | 2.145 | 0.431 | 39.31 | 15.0 |
| 9.1 | 2.98 | 5.24 | 4.38 | -0.40 | 0.07 | 0.18 | 2.69 | 3.35 | 2.21 | -0.24 | 0.24 | 0.07 | 2.147 | 0.641 | 59.10 | 16.8 |
| 9.2 | 2.62 | 5.00 | 4.17 | -0.19 | -0.13 | 0.22 | 2.30 | 4.58 | 2.69 | -0.60 | 0.13 | 0.29 | 2.120 | 0.752 | 70.16 | 17.3 |
| 9.3 | 2.93 | 2.92 | 3.76 | 0.30 | 0.02 | -0.15 | 2.49 | 6.14 | 2.84 | -0.56 | 0.04 | 0.40 | 2.024 | 0.945 | 89.08 | 19.3 |
| 9.4 | 2.26 | 1.06 | 3.76 | 0.45 | -0.03 | -0.23 | 2.84 | 4.37 | 2.90 | -0.12 | 0.16 | 0.06 | 1.799 | 0.936 | 89.22 | 18.7 |
| 9.5 | 1.83 | 1.86 | 3.56 | 0.19 | -0.12 | -0.06 | 2.12 | 3.33 | 3.29 | 0.08 | 0.10 | 0.04 | 1.761 | 0.828 | 79.72 | 15.4 |
| 9.6 | 2.33 | 2.18 | 3.20 | 0.06 | -0.12 | -0.09 | 1.62 | 3.78 | 3.52 | -0.01 | 0.03 | 0.08 | 1.803 | 0.824 | 80.22 | 15.5 |
| 9.7 | 2.79 | 1.57 | 2.49 | 0.10 | -0.09 | -0.10 | 1.79 | 4.17 | 3.63 | -0.06 | -0.03 | 0.05 | 1.762 | 0.907 | 89.19 | 17.1 |
| 9.8 | 3.05 | 0.74 | 2.08 | 0.13 | -0.02 | -0.10 | 2.13 | 3.15 | 2.89 | -0.01 | -0.03 | 0.02 | 1.629 | 0.836 | 83.01 | 15.9 |
| 9.9 | 2.97 | 2.14 | 2.66 | 0.07 | -0.03 | -0.06 | 2.73 | 2.37 | 2.55 | 0.04 | 0.04 | 0.00 | 1.764 | 0.724 | 72.63 | 13.6 |
| 10.0 | 2.28 | 2.44 | 2.70 | 0.05 | -0.09 | -0.07 | 3.07 | 4.09 | 3.38 | 0.00 | -0.01 | 0.01 | 1.840 | 0.955 | 96.79 | 18.0 |
| 10.1 | 1.59 | 0.75 | 1.56 | 0.06 | -0.03 | -0.06 | 2.51 | 3.98 | 3.06 | 0.02 | -0.07 | -0.01 | 1.539 | 1.033 | 105.75 | 18.1 |
| 10.2 | 1.90 | 0.87 | 1.83 | 0.01 | 0.02 | -0.01 | 1.79 | 2.82 | 2.07 | 0.04 | -0.02 | 0.01 | 1.456 | 0.765 | 79.11 | 12.5 |
| 10.3 | 2.32 | 1.53 | 2.54 | -0.03 | 0.00 | -0.06 | 1.68 | 2.84 | 1.82 | -0.03 | -0.01 | 0.07 | 1.601 | 0.659 | 68.84 | 11.6 |
| 10.4 | 2.92 | 1.28 | 3.24 | 0.05 | 0.01 | -0.14 | 1.76 | 3.29 | 2.30 | -0.06 | -0.02 | 0.02 | 1.727 | 0.709 | 74.72 | 14.3 |
| 10.5 | 3.02 | 0.85 | 3.05 | 0.04 | 0.03 | -0.10 | 2.55 | 2.87 | 3.01 | 0.03 | 0.00 | -0.05 | 1.723 | 0.816 | 86.79 | 16.0 |
| 10.6 | 2.43 | 1.24 | 2.97 | -0.02 | 0.02 | -0.10 | 2.45 | 2.29 | 3.10 | -0.02 | 0.03 | -0.06 | 1.679 | 0.778 | 83.64 | 14.1 |
| 10.7 | 3.03 | 1.77 | 2.61 | 0.04 | 0.00 | -0.06 | 2.18 | 2.49 | 3.82 | -0.06 | 0.05 | -0.12 | 1.764 | 0.802 | 86.94 | 15.0 |
| 10.8 | 3.37 | 1.93 | 1.79 | 0.07 | -0.08 | 0.01 | 3.05 | 2.78 | 3.42 | 0.01 | 0.03 | -0.10 | 1.769 | 0.872 | 95.50 | 16.5 |
| 10.9 | 2.78 | 2.03 | 2.00 | -0.03 | -0.04 | 0.03 | 3.80 | 3.02 | 3.05 | 0.07 | -0.08 | -0.07 | 1.770 | 0.929 | 102.58 | 17.0 |
| 11.0 | 1.84 | 2.14 | 1.99 | -0.10 | 0.03 | 0.04 | 3.73 | 3.56 | 3.22 | -0.06 | -0.04 | -0.04 | 1.735 | 1.010 | 112.57 | 18.4 |
| 11.1 | 1.77 | 1.74 | 1.77 | 0.01 | -0.01 | 0.03 | 3.00 | 4.08 | 3.05 | -0.14 | -0.03 | -0.02 | 1.669 | 1.012 | 113.82 | 18.0 |
| 11.2 | 2.23 | 1.14 | 1.99 | 0.10 | 0.05 | 0.01 | 3.21 | 4.48 | 2.82 | -0.09 | -0.10 | -0.02 | 1.691 | 1.036 | 117.61 | 18.8 |
| 11.3 | 1.90 | 0.23 | 2.39 | 0.13 | 0.16 | 0.02 | 3.65 | 4.37 | 2.97 | -0.01 | -0.04 | -0.03 | 1.654 | 1.107 | 126.83 | 20.8 |
| 11.4 | 1.51 | -0.45 | 2.44 | 0.05 | 0.18 | 0.02 | 3.60 | 3.79 | 3.68 | 0.07 | 0.10 | -0.03 | 1.587 | 1.163 | 134.33 | 22.8 |
| 11.5 | 1.27 | -0.52 | 1.91 | -0.01 | 0.05 | 0.06 | 3.59 | 2.86 | 3.95 | 0.00 | 0.22 | -0.07 | 1.494 | 1.161 | 135.27 | 23.0 |
| 11.6 | 0.87 | -0.09 | 1.65 | 0.02 | -0.10 | 0.15 | 3.40 | 2.49 | 4.13 | 0.00 | 0.11 | 0.03 | 1.456 | 1.146 | 134.75 | 21.9 |
| 11.7 | 0.85 | 0.06 | 0.97 | -0.04 | -0.01 | 0.05 | 3.00 | 2.44 | 4.23 | -0.03 | 0.02 | 0.13 | 1.398 | 1.153 | 136.74 | 21.4 |
| 11.8 | 0.99 | 0.13 | 0.58 | 0.05 | 0.03 | -0.05 | 2.92 | 2.20 | 3.78 | -0.13 | 0.11 | 0.11 | 1.339 | 1.107 | 132.40 | 20.3 |
| 11.9 | 0.94 | 0.49 | 0.52 | 0.17 | -0.08 | -0.10 | 2.96 | 2.04 | 3.54 | -0.01 | 0.16 | 0.04 | 1.336 | 1.066 | 128.55 | 18.9 |
| 12.0 | 0.93 | 0.78 | 0.43 | 0.06 | -0.17 | -0.08 | 2.86 | 2.24 | 3.39 | 0.10 | 0.06 | -0.03 | 1.347 | 1.050 | 127.65 | 18.4 |
| 12.1 | 0.99 | 0.81 | 0.32 | 0.00 | -0.10 | -0.04 | 2.99 | 2.53 | 3.29 | 0.03 | -0.02 | -0.07 | 1.366 | 1.076 | 131.91 | 19.1 |
| 12.2 | 0.65 | 0.59 | 0.17 | 0.01 | -0.10 | 0.00 | 3.11 | 2.70 | 3.19 | 0.03 | -0.03 | -0.08 | 1.325 | 1.133 | 140.10 | 20.8 |
| 12.3 | 0.42 | 0.44 | -0.09 | -0.02 | -0.03 | 0.06 | 2.80 | 2.58 | 2.95 | 0.01 | -0.08 | -0.06 | 1.235 | 1.126 | 140.37 | 21.2 |
| 12.4 | 0.48 | 0.47 | -0.03 | 0.00 | 0.01 | 0.06 | 2.53 | 2.58 | 2.51 | -0.05 | 0.01 | -0.01 | 1.198 | 1.062 | 133.49 | 19.8 |
| 12.5 | 0.70 | 0.38 | 0.25 | 0.06 | -0.07 | 0.07 | 2.41 | 2.63 | 2.41 | -0.02 | 0.04 | -0.02 | 1.217 | 1.020 | 129.20 | 18.3 |
| 12.6 | 0.93 | 0.29 | 0.23 | 0.01 | -0.10 | 0.07 | 2.64 | 2.64 | 2.53 | 0.03 | -0.04 | 0.05 | 1.251 | 1.039 | 132.71 | 18.9 |
| 12.7 | 0.74 | 0.16 | 0.13 | 0.01 | -0.04 | 0.00 | 2.94 | 2.62 | 2.42 | -0.03 | -0.10 | 0.06 | 1.230 | 1.081 | 139.19 | 20.2 |
| 12.8 | 0.44 | 0.03 | 0.14 | 0.06 | 0.05 | -0.02 | 3.02 | 2.58 | 2.25 | 0.00 | -0.07 | 0.03 | 1.189 | 1.099 | 142.64 | 20.9 |
| 12.9 | 0.10 | -0.09 | 0.30 | 0.03 | 0.02 | -0.03 | 2.98 | 2.48 | 2.20 | 0.03 | 0.02 | -0.01 | 1.153 | 1.108 | 144.85 | 21.3 |
| 13.0 | -0.23 | -0.22 | 0.26 | 0.00 | -0.03 | 0.02 | 2.70 | 2.38 | 2.36 | 0.02 | -0.01 | -0.05 | 1.099 | 1.128 | 148.61 | 22.6 |
| 13.1 | -0.29 | -0.33 | 0.03 | -0.02 | -0.01 | 0.06 | 2.30 | 2.16 | 2.25 | -0.02 | -0.03 | -0.01 | 1.012 | 1.105 | 146.71 | 23.3 |
| 13.2 | -0.16 | -0.27 | 0.05 | 0.02 | 0.00 | 0.06 | 2.03 | 1.95 | 2.02 | -0.06 | -0.04 | 0.02 | 0.969 | 1.031 | 137.97 | 21.6 |
| 13.3 | -0.02 | -0.20 | 0.15 | 0.09 | 0.05 | 0.05 | 1.94 | 1.86 | 1.94 | -0.03 | -0.03 | 0.05 | 0.972 | 0.985 | 132.75 | 20.1 |
| 13.4 | 0.06 | -0.19 | 0.17 | 0.07 | 0.04 | 0.03 | 1.87 | 1.76 | 1.90 | 0.06 | 0.03 | 0.06 | 0.963 | 0.957 | 129.97 | 19.4 |
| 13.5 | 0.17 | -0.10 | 0.25 | 0.00 | 0.01 | 0.00 | 1.84 | 1.63 | 1.83 | 0.05 | 0.04 | 0.07 | 0.968 | 0.911 | 124.63 | 17.9 |
| 13.6 | 0.27 | -0.01 | 0.29 | 0.02 | -0.03 | 0.01 | 1.93 | 1.60 | 1.91 | 0.03 | 0.03 | 0.05 | 1.001 | 0.905 | 124.78 | 17.2 |
| 13.7 | 0.13 | 0.09 | 0.22 | -0.02 | -0.02 | 0.01 | 2.09 | 1.54 | 1.86 | 0.04 | -0.01 | 0.07 | 0.996 | 0.920 | 127.71 | 17.6 |
| 13.8 | -0.13 | 0.23 | 0.27 | -0.01 | -0.01 | -0.01 | 1.98 | 1.61 | 1.82 | -0.04 | 0.00 | 0.08 | 0.982 | 0.918 | 128.36 | 17.7 |
| 14.0 | -0.10 | 0.02 | 0.32 | 0.06 | 0.00 | -0.11 | 1.51 | 1.75 | 1.91 | 0.06 | 0.01 | 0.07 | 0.950 | 0.907 | 128.74 | 18.2 |
| 14.5 | 0.24 | -0.21 | 0.03 | -0.05 | -0.01 | -0.02 | 1.46 | 1.49 | 1.74 | 0.03 | 0.03 | -0.02 | 0.890 | 0.879 | 129.20 | 18.3 |
| 15.0 | -0.01 | 0.07 | -0.01 | 0.01 | -0.03 | -0.02 | 1.20 | 1.10 | 1.23 | 0.02 | -0.01 | -0.04 | 0.773 | 0.762 | 115.86 | 17.0 |
| 15.5 | 0.27 | 0.28 | 0.10 | 0.01 | -0.02 | -0.02 | 1.12 | 1.15 | 1.03 | 0.01 | 0.00 | 0.01 | 0.818 | 0.672 | 105.56 | 13.1 |
| 16.0 | 0.41 | 0.38 | 0.30 | 0.00 | 0.02 | 0.01 | 0.96 | 1.02 | 0.92 | 0.00 | -0.01 | 0.00 | 0.836 | 0.579 | 93.82 | 9.8 |
| 16.5 | 0.56 | 0.37 | 0.47 | -0.01 | -0.01 | 0.00 | 0.94 | 1.01 | 0.84 | -0.01 | -0.01 | -0.01 | 0.868 | 0.538 | 89.91 | 8.2 |
| 17.0 | 0.56 | 0.40 | 0.57 | -0.03 | 0.02 | 0.02 | 1.68 | 1.22 | 1.60 | 0.10 | -0.09 | -0.05 | 1.023 | 0.733 | 126.29 | 11.7 |
| 17.5 | 0.35 | 0.36 | 0.31 | -0.02 | 0.03 | 0.01 | 0.80 | 0.92 | 0.83 | -0.03 | -0.01 | -0.01 | 0.792 | 0.536 | 95.03 | 9.5 |
| 18.0 | 0.39 | 0.44 | 0.37 | -0.01 | 0.02 | 0.01 | 0.87 | 0.90 | 0.84 | -0.02 | 0.01 | 0.01 | 0.823 | 0.527 | 96.12 | 8.6 |
| 18.5 | 0.50 | 0.50 | 0.43 | 0.00 | 0.00 | 0.00 | 0.88 | 1.03 | 0.74 | -0.02 | 0.01 | 0.02 | 0.861 | 0.514 | 96.29 | 7.6 |
| 19.0 | 0.50 | 0.38 | 0.43 | 0.00 | 0.00 | 0.00 | 0.81 | 0.91 | 0.73 | -0.01 | 0.01 | -0.01 | 0.827 | 0.494 | 95.15 | 7.7 |
| 19.5 | 0.48 | 0.38 | 0.50 | -0.02 | -0.02 | 0.02 | 0.88 | 0.86 | 0.71 | -0.03 | 0.02 | -0.02 | 0.831 | 0.491 | 97.08 | 7.5 |
| 20.0 | 0.41 | 0.48 | 0.53 | -0.01 | -0.01 | 0.03 | 0.75 | 0.82 | 0.68 | -0.03 | 0.00 | 0.01 | 0.824 | 0.456 | 92.38 | 6.8 |
| 20.5 | 0.45 | 0.44 | 0.53 | -0.01 | -0.01 | 0.00 | 0.76 | 0.98 | 0.72 | -0.02 | -0.01 | 0.05 | 0.842 | 0.487 | 101.23 | 7.2 |
| 21.0 | 0.46 | 0.22 | 0.57 | 0.03 | 0.00 | -0.04 | 0.64 | 0.95 | 0.68 | -0.04 | -0.01 | 0.03 | 0.802 | 0.472 | 100.54 | 7.8 |
| 21.5 | 0.49 | 0.17 | 0.55 | 0.04 | 0.01 | -0.03 | 0.62 | 0.75 | 0.65 | -0.01 | 0.00 | 0.01 | 0.769 | 0.436 | 94.93 | 7.8 |
| 22.0 | 0.53 | 0.24 | 0.51 | 0.02 | 0.00 | -0.01 | 0.60 | 0.65 | 0.62 | 0.00 | 0.00 | 0.00 | 0.768 | 0.405 | 90.27 | 7.0 |
| 22.5 | 0.49 | 0.16 | 0.61 | 0.01 | 0.00 | -0.02 | 0.62 | 0.69 | 0.76 | -0.01 | -0.01 | -0.01 | 0.783 | 0.440 | 100.42 | 7.9 |
| 23.0 | 0.56 | 0.24 | 0.32 | 0.03 | 0.00 | -0.01 | 0.65 | 0.50 | 0.65 | 0.00 | -0.01 | -0.01 | 0.734 | 0.407 | 94.96 | 8.1 |
| 23.5 | 0.38 | 0.33 | 0.47 | 0.01 | 0.00 | 0.00 | 0.69 | 0.50 | 0.57 | 0.00 | 0.00 | 0.00 | 0.742 | 0.394 | 93.76 | 7.1 |
| 24.0 | 0.36 | 0.35 | 0.37 | 0.01 | 0.00 | 0.00 | 0.55 | 0.53 | 0.58 | 0.01 | 0.00 | -0.01 | 0.715 | 0.387 | 94.12 | 7.5 |
| 24.5 | 0.35 | 0.24 | 0.40 | 0.00 | 0.00 | -0.01 | 0.45 | 0.45 | 0.45 | 0.00 | 0.00 | 0.00 | 0.666 | 0.338 | 83.94 | 8.0 |
| 25.0 | 0.41 | 0.32 | 0.45 | 0.01 | -0.01 | -0.01 | 0.39 | 0.41 | 0.42 | 0.00 | 0.01 | -0.01 | 0.691 | 0.294 | 74.55 | 6.3 |

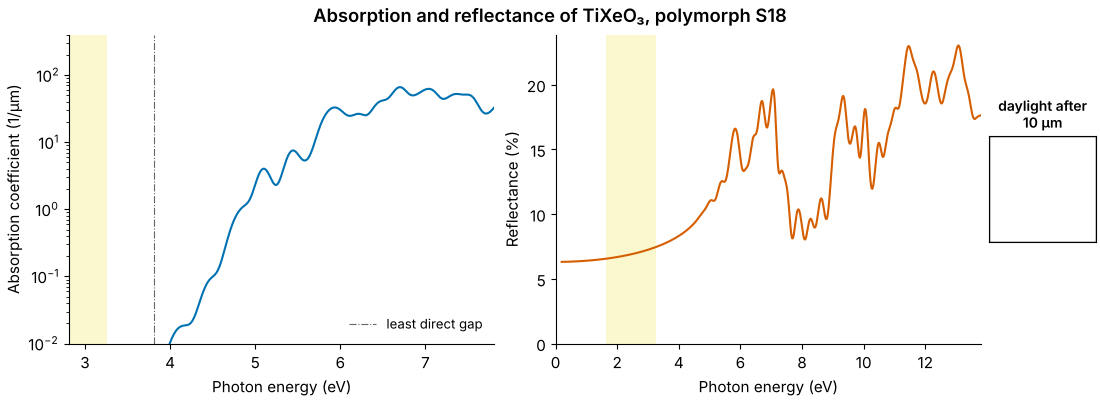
The absorption coefficient of the mean permittivity (left), and the reflectance face on as a mean over polarisations, smoothed by 0.05 eV (middle), moved up by 1.53 eV to HSE06's gap. Yellow marks the visible range. The square is the colour of daylight after 10 µm of the crystal, with no loss to reflection.

Daylight that has passed 10 µm of the crystal has the CIELAB coordinates L* 100, a* 0, b* 0, which is colourless. With no shift it has L* 99, a* -4, b* 12, which is pale yellow. Daylight and the eye are the CIE's standards, D65 and the observer of 1931. Excitons, which are left out, absorb below the gap, and so could colour it.

These are the most prominent peaks of the mean ε₂ between bands below 14 eV, after smoothing by 0.1 eV. The shares are those of the transitions within 0.25 eV of each, by the shells on which they start and end.

| Energy (eV) | ε₂ | Largest shares |
| --- | --- | --- |
| 6.66 | 3.36 | O p → Ti d 69% and Xe p → Ti d 8% |
| 9.32 | 3.45 | O p → O p 37% and O p → Ti d 34% |
| 11.34 | 3.62 | Xe p → Xe d 26%, O p → Ti d 15% and Xe p → O p 12% |

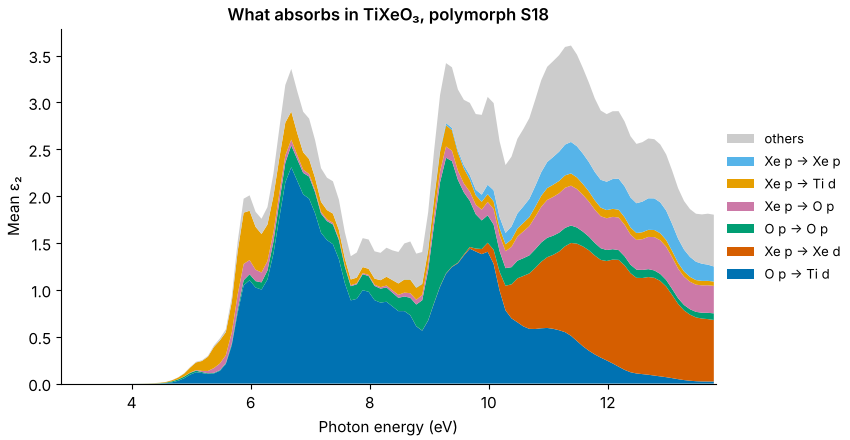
The mean ε₂, moved up by 1.53 eV to HSE06's gap, smoothed by 0.1 eV and split by the shells on which its transitions start and end. The shares are those at the coarser mesh's points, by the states' weights in the atoms' spheres.

#### Energy loss and films

A fast electron loses energy in proportion to −Im(1/ε), which peaks at a plasmon, where ε₁ passes through zero. A peak at which ε₁ stays far from zero comes from transitions between bands, and the main plasmon can lie above the range shown. Local fields, which are left out, move such peaks, and transitions above 30 eV count here only by their static part. The curve is highest near the end of its range, and isn't reliable there, since local fields can damp such a rise strongly and the calculated bands are running out.

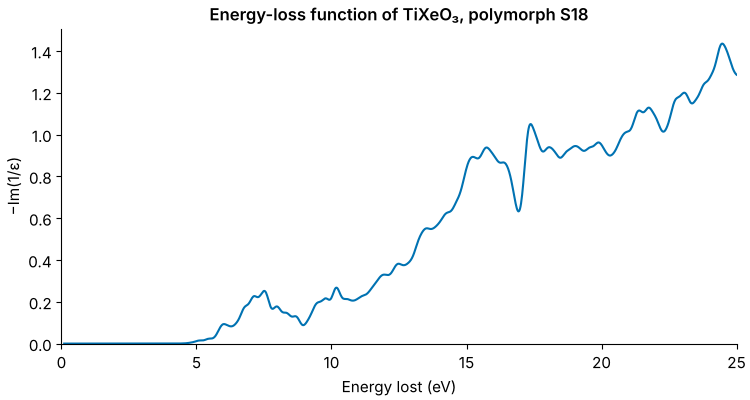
The loss function of the mean permittivity, as fast electrons would see it at small angles, moved up by 1.53 eV to HSE06's gap, smoothed by 0.1 eV.

| Peak (eV) | −Im(1/ε) | ε₁ there | ε₂ there |
| --- | --- | --- | --- |
| 7.52 | 0.25 | 1.82 | 1.99 |
| 15.74 | 0.94 | 0.27 | 0.98 |
| 17.38 | 1.05 | 0.27 | 0.84 |
| 24.48 | 1.43 | 0.33 | 0.45 |

A free-standing film of thickness d passes the share |(1 − r²) e^(iδ) / (1 − r² e^(2iδ))|² of the light, with r = (√ε − 1)/(√ε + 1) and δ = 2π √ε d/λ. The table gives it in %, for the mean permittivity.

| Wavelength (nm) | 50 nm | 200 nm | 1000 nm |
| --- | --- | --- | --- |
| 193 | 11.5 | 0.0 | 0.0 |
| 248 | 75.7 | 50.0 | 7.9 |
| 355 | 73.4 | 100.0 | 99.6 |
| 405 | 75.5 | 83.2 | 76.5 |
| 486 | 79.5 | 77.0 | 98.6 |
| 589 | 83.8 | 93.6 | 88.7 |
| 656 | 86.1 | 99.7 | 92.7 |
| 1064 | 93.7 | 80.2 | 93.7 |
| 1550 | 96.9 | 78.2 | 93.5 |
| 2500 | 98.8 | 86.2 | 81.9 |

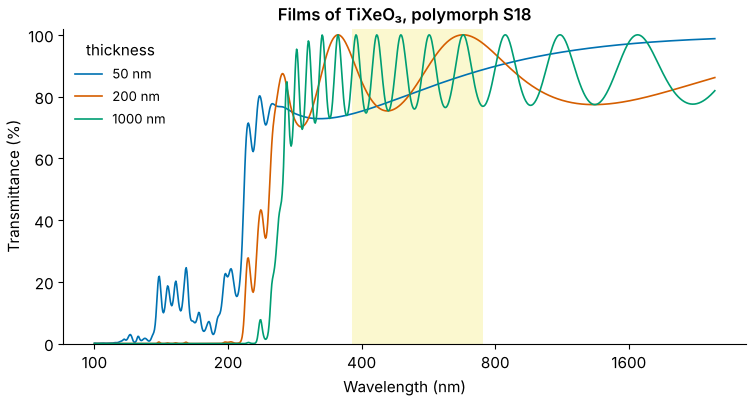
The transmittance of free-standing films of fine grains, with their interference fringes, moved up by 1.53 eV to HSE06's gap. Yellow marks the visible range.

#### Refractive index

Under the gap the principal indices are the roots of the tensor's eigenvalues, and the birefringence is the greatest less the least. The lattice's part, which lowers the index in the infrared, is left out.

| Wavelength (nm) | Least | Middle | Greatest | Mean | Birefringence |
| --- | --- | --- | --- | --- | --- |
| 355 | 1.661 | 1.730 | 1.906 | 1.766 | 0.244 |
| 405 | 1.643 | 1.704 | 1.870 | 1.739 | 0.227 |
| 486 | 1.626 | 1.682 | 1.838 | 1.715 | 0.213 |
| 589 | 1.614 | 1.667 | 1.818 | 1.700 | 0.203 |
| 656 | 1.610 | 1.661 | 1.809 | 1.693 | 0.200 |
| 1064 | 1.599 | 1.647 | 1.790 | 1.678 | 0.191 |
| 1550 | 1.596 | 1.642 | 1.784 | 1.674 | 0.188 |
| 2500 | 1.594 | 1.640 | 1.780 | 1.671 | 0.187 |
| 5000 | 1.593 | 1.639 | 1.779 | 1.670 | 0.186 |

The Abbe number is (n₅₈₉ − 1)/(n₄₈₆ − n₆₅₆) = 0.6995/0.02175 = 32. Infrared phonons and excitons, which are missing, would both lower it.

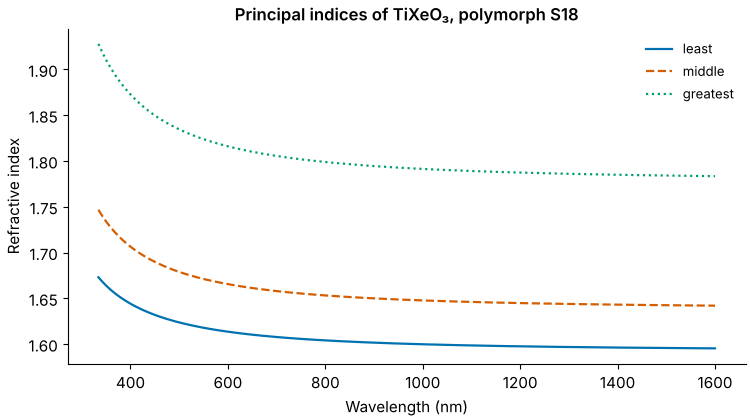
The three principal refractive indices where the crystal doesn't absorb by direct transitions, moved up by 1.53 eV to HSE06's gap. The lattice's part is left out.

Up to 2.86 eV the mean permittivity fits Sellmeier's form n² = 1.6785 + 1.1161 λ²/(λ² − 0.02885), with λ in µm, and misses by 3.2e-05 as a root mean square. From it come the group index, n − λ dn/dλ, and the dispersion of the group velocity, λ³/(2πc²) d²n/dλ². The lattice's part, which turns the dispersion negative in the infrared, is left out.

| Wavelength (nm) | Index | Group index | Dispersion (fs²/mm) |
| --- | --- | --- | --- |
| 486 | 1.718 | 1.821 | 310 |
| 589 | 1.702 | 1.767 | 225 |
| 656 | 1.696 | 1.746 | 192 |
| 1064 | 1.680 | 1.698 | 104 |
| 1550 | 1.676 | 1.684 | 68 |
| 2500 | 1.673 | 1.676 | 42 |

#### As a solar absorber

A film of thickness d with a mirror behind it absorbs the share 1 − exp(−2αd) of each energy in the standard spectrum AM1.5G (ASTM G173, 1000 W/m²), which gives its short-circuit current J. Its dark current is taken as the emission of a perfect absorber with its gap of 3.8086 eV, without spin–orbit coupling, at 300 K: J₀ = 2πq (kT)³ (x² + 2x + 2) exp(−x)/(h³c²) = 6.28e-58 mA/cm², with q the electron's charge and x the gap over kT. So a weak edge lowers the current, and isn't allowed to raise the open-circuit voltage, V = kT ln(J/J₀ + 1)/q. The efficiency is the greatest power on the diode's curve, J × V × the fill factor, over the sunlight's. All the sunlight above the gap would give 0.1 mA/cm² and 0.2%, which is Shockley and Queisser's limit. Defects, reflection and transport are left out.

| Thickness (nm) | J (mA/cm²) | Share of the light above the gap (%) | V (V) | Fill factor | Efficiency (%) |
| --- | --- | --- | --- | --- | --- |
| 50 | 0.00 | 0 | 3.138 | 0.953 | 0.0 |
| 100 | 0.00 | 0 | 3.156 | 0.953 | 0.0 |
| 200 | 0.00 | 0 | 3.174 | 0.953 | 0.0 |
| 500 | 0.00 | 0 | 3.197 | 0.953 | 0.0 |
| 1000 | 0.00 | 1 | 3.215 | 0.953 | 0.0 |
| 2000 | 0.00 | 2 | 3.233 | 0.954 | 0.0 |
| 5000 | 0.00 | 4 | 3.256 | 0.954 | 0.0 |

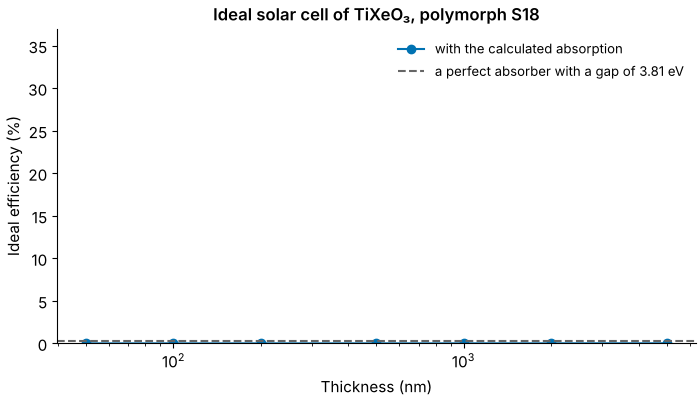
An ideal solar cell's efficiency against the film's thickness, with two passes of the light and a perfect absorber's dark current.

#### Error bars

Each value was found again from the coarser mesh's spectrum, and with the gap raised by its own error bar. Its error bar is the root of the sum of the two changes' squares. That covers the sampling of the Brillouin zone alone, and not along a₃, where both meshes have the same count. The last column has each value with r²SCAN+rVV10's own gap, and so shows how much it hangs on the functional. Neither covers excitons, local fields or the lattice's motion.

|  | Finer mesh | Coarser mesh | Gap raised by its error bar | ± | With no shift |
| --- | --- | --- | --- | --- | --- |
| Mean electronic permittivity after the shift | 2.794 | 2.800 | 2.791 | 0.006 | 3.133 |
| Least principal permittivity | 2.536 | 2.536 | 2.534 | 0.002 | 2.795 |
| Greatest principal permittivity | 3.163 | 3.166 | 3.159 | 0.005 | 3.607 |
| Mean index at 589 nm | 1.6995 | 1.7012 | 1.6984 | 0.0021 | 1.8275 |
| Birefringence at 589 nm without local fields | 0.2032 | 0.2042 | 0.2026 | 0.0012 | 0.2672 |
| Abbe number | 32.2 | 32.0 | 32.3 | 0.2 | – |
| Energy at which absorption first reaches 1 per µm (eV) | 4.826 | 4.855 | 4.841 | 0.033 | 3.413 |
| Absorption 0.5 eV above the least direct gap (1/µm) | 0.03 | 0.04 | 0.03 | 0.01 | 0.02 |
| Absorption 1 eV above the least direct gap (1/µm) | 0.95 | 0.85 | 0.95 | 0.10 | 0.64 |
| Ideal solar efficiency of a 500 nm film (%) | 0.00 | 0.00 | 0.00 | 0.00 | 1.68 |
| Ideal solar efficiency of a 2 µm film (%) | 0.00 | 0.00 | 0.00 | 0.00 | 3.13 |
| Solar limit of a perfect absorber with the same gap (%) | 0.24 | 0.24 | 0.20 | 0.04 | 16.97 |
| Reflectance at 589 nm (%) | 6.73 | 6.75 | 6.71 | 0.03 | 8.58 |

The error bar of HSE06's gaps is the 0.0170 eV between its two meshes, and covers the mesh alone.

#### Limits

The shift rests on HSE06. Another hybrid can give another gap, which the error bars don't cover.

Local fields differ between the axes, so they can change the birefringence by far more than its error bar here. A self-consistent response to a field includes them, and this spectrum doesn't.

Gaussians at a few k-points give the absorption just above the edge as separate bumps, and what they spill under the least direct gap is cut from ε₂ but kept in ε₁. So the onset and any thin film's efficiency are rough.

Transitions within an open shell (d–d or f–f), which are weak but can set a crystal's colour, aren't described by independent electrons. Nor are the multiplets and the pull of a hole left in such a shell, so an edge that starts on one is rough.



Further known sources of error: the limited number of empty bands; the electrons' incomplete convergence.

## Carrier masses of TiXeO3 (S18)

The bands are VASP's, in r²SCAN, with a Hubbard U where the polymorph has one.

The values are those of state S18, which stands for the polymorph.

### The bands

The cell, in Å, is the one relaxed in r²SCAN+rVV10, with 60 atoms. Tensors below are in its Cartesian frame, directions in square brackets are the nearest short multiples of its vectors, within 8°, and k-points are fractions of its reciprocal vectors.

```
    7.4181     0.0001     0.0008
   -0.0027     8.9661    -0.0052
   -0.8700    -2.9753    21.0610
```

The density was found in r²SCAN without spin–orbit coupling, in VASP, with plane waves to 500 eV on a 4×3×2 mesh. rVV10, which serves the forces, is left out. No Hubbard term is added. The moments were started opposed, as in the lowest of the calculated orders, and the cell ended with 4.0 μB. That state is kept at every temperature. That parts the two spins' edges by 17 meV for holes and 0 meV for electrons. Once heat disorders the moments both spins would count alike, which can double a band's effective density of states and add up to (k/e) ln 2 to the size of its Seebeck coefficient.

VASP printed these iterations, with the energy, its change and the residuals:

```
       N       E                     dE             d eps       ncg     rms          rms(c)
DAV:   1     0.727517294391E+04    0.72752E+04   -0.19859E+05 17835   0.150E+03
DAV:   2     0.777093157152E+03   -0.64981E+04   -0.61987E+04 25815   0.822E+02
DAV:   3    -0.874110730340E+03   -0.16512E+04   -0.16036E+04 30240   0.524E+02
DAV:   4    -0.107508320267E+04   -0.20097E+03   -0.19524E+03 29850   0.209E+02
DAV:   5    -0.109758830029E+04   -0.22505E+02   -0.21952E+02 30405   0.644E+01
DAV:   6    -0.110109594150E+04   -0.35076E+01   -0.34215E+01 29865   0.224E+01    0.617E+01
DAV:   7    -0.829408206603E+03    0.27169E+03   -0.93983E+01 28560   0.542E+01    0.369E+01
DAV:   8    -0.812560279194E+03    0.16848E+02   -0.34541E+02 30330   0.703E+01    0.381E+01
DAV:   9    -0.805551283245E+03    0.70090E+01   -0.10745E+02 29670   0.730E+01    0.136E+01
DAV:  10    -0.810893840775E+03   -0.53426E+01   -0.30544E+01 30390   0.196E+01    0.188E+01
DAV:  11    -0.802613316031E+03    0.82805E+01   -0.16489E+01 30090   0.215E+01    0.519E+00
DAV:  12    -0.802616977033E+03   -0.36610E-02   -0.56991E+00 31005   0.973E+00    0.304E+00
DAV:  13    -0.802650409737E+03   -0.33433E-01   -0.51594E-01 28425   0.354E+00    0.190E+00
DAV:  14    -0.802612382846E+03    0.38027E-01   -0.84417E-02 30330   0.157E+00    0.897E-01
DAV:  15    -0.802595171271E+03    0.17212E-01   -0.49137E-02 29985   0.113E+00    0.482E-01
DAV:  16    -0.802592766614E+03    0.24047E-02   -0.12402E-02 27930   0.585E-01    0.485E-01
DAV:  17    -0.802583687217E+03    0.90794E-02   -0.15774E-02 28800   0.709E-01    0.141E-01
DAV:  18    -0.802579892832E+03    0.37944E-02   -0.65682E-03 27765   0.315E-01    0.126E-01
DAV:  19    -0.802577832316E+03    0.20605E-02   -0.51844E-03 25860   0.262E-01    0.108E-01
DAV:  20    -0.802577138313E+03    0.69400E-03   -0.22609E-03 22755   0.171E-01    0.695E-02
DAV:  21    -0.802576766730E+03    0.37158E-03   -0.37196E-04 15825   0.125E-01    0.282E-02
DAV:  22    -0.802576712779E+03    0.53951E-04   -0.97663E-04 21555   0.109E-01    0.406E-02
DAV:  23    -0.802576600433E+03    0.11235E-03   -0.60244E-05 13020   0.858E-02    0.180E-02
DAV:  24    -0.802576538853E+03    0.61580E-04   -0.20494E-04 13995   0.598E-02    0.123E-02
DAV:  25    -0.802576507571E+03    0.31282E-04   -0.78389E-05 11985   0.660E-02    0.941E-03
DAV:  26    -0.802576503833E+03    0.37383E-05   -0.12662E-04 11490   0.571E-02    0.740E-03
DAV:  27    -0.802576513003E+03   -0.91700E-05   -0.75781E-05 10530   0.625E-02
   1 F= -.80257651E+03 E0= -.80257651E+03  d E =-.687532E-14  mag=     4.0000
```

Transport needs the bands' slopes within a few kT of each edge, which a uniform mesh smooths over where a valley is narrow. So the levels were found on a 6×4×2 mesh. It wasn't refined, though some bands bend sharply, so a light valley may come out too heavy. The mesh has 28 distinct k-points. 56 valence and 60 conduction levels come within 1.2 eV of the edges, and BoltzTraP2 fitted each by a Fourier series that reaches 82 Å in real space. The density, the levels and the fit took 18678 s on 60 CPUs (AMD EPYC).

These are the levels in eV that VASP returned at those k-points, beginning with the nearest to either edge. V1 is the highest valence level and C1 the lowest conduction level.

| k | V3 | V2 | V1 | C1 | C2 | C3 |
| --- | --- | --- | --- | --- | --- | --- |
| (0, 0, 0.5) | −1.3027 | −1.2995 | −1.2897 | 1.0144 | 1.0144 | 1.2238 |
| (0, 0.5, 0.5) | −1.3056 | −1.3042 | −1.2858 | 1.0203 | 1.0203 | 1.0212 |
| (0, 0, 0) | −1.3028 | −1.2996 | −1.2897 | 1.0145 | 1.0145 | 1.2238 |
| (0, 0.5, 0) | −1.3058 | −1.3044 | −1.2860 | 1.0202 | 1.0202 | 1.0212 |
| (0, 0.25, 0) | −1.3044 | −1.3020 | −1.2880 | 1.0345 | 1.0345 | 1.0729 |
| (0, 0.25, 0.5) | −1.3044 | −1.3020 | −1.2880 | 1.0346 | 1.0346 | 1.0729 |
| (0.167, 0.5, 0) | −1.3065 | −1.3054 | −1.2919 | 1.0508 | 1.0508 | 1.0517 |
| (0.167, 0.5, 0.5) | −1.3065 | −1.3054 | −1.2920 | 1.0507 | 1.0507 | 1.0517 |
| (0.167, −0.25, 0) | −1.3050 | −1.3029 | −1.2921 | 1.0981 | 1.0981 | 1.0996 |
| (0.167, −0.25, 0.5) | −1.3049 | −1.3028 | −1.2921 | 1.0982 | 1.0982 | 1.0997 |
| (0.167, 0, 0.5) | −1.3028 | −1.3014 | −1.2955 | 1.1207 | 1.1207 | 1.2310 |
| (0.167, 0, 0) | −1.3028 | −1.3014 | −1.2956 | 1.1207 | 1.1207 | 1.2310 |
| (0.167, 0.25, 0) | −1.3047 | −1.3043 | −1.2957 | 1.0985 | 1.0985 | 1.0993 |
| (0.167, 0.25, 0.5) | −1.3047 | −1.3042 | −1.2957 | 1.0985 | 1.0985 | 1.0994 |
| (0.333, 0, 0) | −1.3119 | −1.3026 | −1.2973 | 1.2749 | 1.2749 | 1.2753 |
| (0.5, 0, 0) | −1.3166 | −1.3024 | −1.2974 | 1.3785 | 1.3785 | 1.3793 |
| (0.5, 0, 0.5) | −1.3166 | −1.3025 | −1.2974 | 1.3786 | 1.3786 | 1.3793 |
| (0.333, 0, 0.5) | −1.3120 | −1.3027 | −1.2975 | 1.2749 | 1.2749 | 1.2753 |
| (0.333, −0.25, 0) | −1.3076 | −1.3055 | −1.2990 | 1.1940 | 1.1940 | 1.1979 |
| (0.333, −0.25, 0.5) | −1.3076 | −1.3055 | −1.2990 | 1.1939 | 1.1939 | 1.1978 |
| (0.333, 0.25, 0) | −1.3162 | −1.3048 | −1.3003 | 1.1945 | 1.1945 | 1.1976 |
| (0.333, 0.25, 0.5) | −1.3161 | −1.3047 | −1.3003 | 1.1945 | 1.1945 | 1.1975 |
| (0.5, 0.25, 0) | −1.3172 | −1.3049 | −1.3005 | 1.3418 | 1.3418 | 1.3422 |
| (0.5, 0.25, 0.5) | −1.3172 | −1.3050 | −1.3005 | 1.3418 | 1.3418 | 1.3422 |
| (0.333, 0.5, 0.5) | −1.3111 | −1.3073 | −1.3019 | 1.1615 | 1.1616 | 1.1624 |
| (0.333, 0.5, 0) | −1.3111 | −1.3073 | −1.3020 | 1.1615 | 1.1615 | 1.1624 |
| (0.5, 0.5, 0) | −1.3180 | −1.3072 | −1.3036 | 1.3911 | 1.3912 | 1.3916 |
| (0.5, 0.5, 0.5) | −1.3180 | −1.3072 | −1.3037 | 1.3912 | 1.3912 | 1.3917 |

BoltzTraP2 returned −1.2858 eV for the valence band's top and 1.0144 eV for the conduction band's bottom. Their difference is a gap of 2.300 eV, against 2.158 eV in the run that relaxed the cell, which had rVV10 and other settings. The gap is left as it is, with no hybrid's correction.

A series can swing between its points, so 24 further k-points beside the edges were calculated and kept out of the fit:

| k | V1 calculated | V1 fitted | C1 calculated | C1 fitted |
| --- | --- | --- | --- | --- |
| (−0.007, 0.007, −0.035) | −1.2896 | −1.2897 | 1.0147 | 1.0149 |
| (0.019, −0.039, −0.026) | −1.2897 | −1.2897 | 1.0164 | 1.0180 |
| (−0.047, −0.024, 0.096) | −1.2904 | −1.2906 | 1.0236 | 1.0269 |
| (0.038, −0.102, 0.176) | −1.2895 | −1.2896 | 1.0232 | 1.0301 |
| (−0.007, 0.007, 0.464) | −1.2897 | −1.2897 | 1.0147 | 1.0148 |
| (0.019, −0.039, 0.474) | −1.2897 | −1.2897 | 1.0163 | 1.0180 |
| (−0.047, −0.024, −0.404) | −1.2904 | −1.2905 | 1.0235 | 1.0268 |
| (0.038, −0.102, −0.323) | −1.2896 | −1.2896 | 1.0232 | 1.0301 |
| (−0.007, 0.257, −0.035) | −1.2879 | −1.2878 | 1.0360 | 1.0347 |
| (0.019, 0.211, −0.026) | −1.2887 | −1.2889 | 1.0297 | 1.0351 |
| (−0.047, 0.226, 0.096) | −1.2883 | −1.2882 | 1.0386 | 1.0425 |
| (0.038, 0.148, 0.176) | −1.2898 | −1.2901 | 1.0266 | 1.0352 |
| (−0.007, 0.257, 0.464) | −1.2879 | −1.2878 | 1.0360 | 1.0348 |
| (0.019, 0.211, 0.474) | −1.2888 | −1.2889 | 1.0297 | 1.0352 |
| (−0.047, 0.226, −0.404) | −1.2883 | −1.2882 | 1.0385 | 1.0426 |
| (0.038, 0.148, −0.323) | −1.2898 | −1.2901 | 1.0266 | 1.0352 |
| (−0.007, −0.493, −0.035) | −1.2859 | −1.2860 | 1.0203 | 1.0204 |
| (0.019, 0.461, −0.026) | −1.2861 | −1.2862 | 1.0218 | 1.0220 |
| (−0.047, 0.476, 0.096) | −1.2864 | −1.2864 | 1.0229 | 1.0248 |
| (0.038, 0.398, 0.176) | −1.2869 | −1.2871 | 1.0303 | 1.0270 |
| (−0.007, −0.493, 0.464) | −1.2858 | −1.2858 | 1.0204 | 1.0205 |
| (0.019, 0.461, 0.474) | −1.2860 | −1.2860 | 1.0219 | 1.0221 |
| (−0.047, 0.476, −0.404) | −1.2864 | −1.2863 | 1.0230 | 1.0249 |
| (0.038, 0.398, −0.323) | −1.2869 | −1.2870 | 1.0303 | 1.0270 |

Over all the bands, weighted by how near each level is to its edge, the root mean square miss is 6.4 meV. The series doesn't overshoot the calculated edges.

### Valleys and band edges

A valley is a minimum of a band's distance from the gap. Minima with a barrier of under 15 meV between them count as one valley, which is placed at a point of symmetry if it holds one, and its depth is that of its lowest point. These lie within 0.3 eV of their edge. Copies are those that symmetry makes, less any that are joined in that way, and more copies or bands hold more carriers at the same energy. Each band here holds one electron to a cell, since the two spins are counted apart.

| Carriers | k | Depth (eV) | Copies | Bands |
| --- | --- | --- | --- | --- |
| holes | (0, 0.5, 0.5) | 0.000 | 1 | 1 |
| holes | (0, 0, 0.5) | 0.014 | 1 | 1 |
| holes | (0.5, 0, 0) | 0.017 | 1 | 1 |
| holes | (0, 0, 0) | 0.066 | 1 | 1 |
| holes | (0, 0, 0) | 0.081 | 1 | 1 |
| holes | (0, 0.5, 0.5) | 0.083 | 1 | 1 |
| holes | (0, 0.5, 0.5) | 0.099 | 1 | 2 |
| holes | (0, 0.5, 0.5) | 0.133 | 1 | 1 |
| holes | (0, 0, 0.5) | 0.164 | 1 | 1 |
| holes | (0.5, 0.5, 0) | 0.166 | 1 | 1 |
| electrons | (0, 0, 0.5) | 0.000 | 1 | 2 |
| electrons | (0, 0.5, 0.5) | 0.007 | 1 | 2 |
| electrons | (0, 0.292, 0) | 0.051 | 2 | 1 |
| electrons | (0, 0.5, 0) | 0.096 | 1 | 2 |
| electrons | (0, 0, 0.5) | 0.211 | 1 | 3 |

The highest valence band is 0.02 eV wide among the calculated points, and the lowest conduction band 0.38 eV.

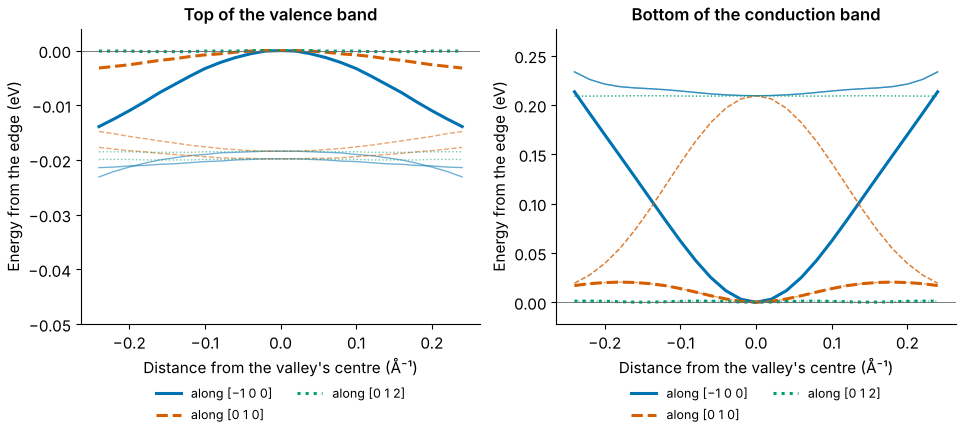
The interpolated bands of TiXeO3 (S18) near each edge, in r²SCAN, along the three principal axes of that side's conductivity. Thick lines are the band at the edge, and thin ones any of the next three that come into view. The two panels have their own scales.

The band at the holes' edge, in eV from that edge, through k = (0, 0.5, 0.5):

| Distance (Å⁻¹) | Along [−1 0 0] | Along [0 1 0] | Along [0 1 2] |
| --- | --- | --- | --- |
| −0.24 | −0.0139 | −0.0032 | −0.0001 |
| −0.22 | −0.0125 | −0.0029 | −0.0001 |
| −0.20 | −0.0110 | −0.0026 | −0.0001 |
| −0.18 | −0.0094 | −0.0022 | −0.0002 |
| −0.16 | −0.0077 | −0.0018 | −0.0002 |
| −0.14 | −0.0062 | −0.0015 | −0.0002 |
| −0.12 | −0.0047 | −0.0011 | −0.0002 |
| −0.10 | −0.0033 | −0.0008 | −0.0001 |
| −0.08 | −0.0022 | −0.0006 | −0.0001 |
| −0.06 | −0.0013 | −0.0003 | −0.0001 |
| −0.04 | −0.0006 | −0.0001 | 0.0000 |
| −0.02 | −0.0001 | 0.0000 | 0.0000 |
| 0.00 | 0.0000 | 0.0000 | 0.0000 |
| 0.02 | −0.0001 | 0.0000 | 0.0000 |
| 0.04 | −0.0006 | −0.0001 | 0.0000 |
| 0.06 | −0.0013 | −0.0003 | −0.0001 |
| 0.08 | −0.0022 | −0.0006 | −0.0001 |
| 0.10 | −0.0033 | −0.0008 | −0.0001 |
| 0.12 | −0.0047 | −0.0011 | −0.0002 |
| 0.14 | −0.0062 | −0.0015 | −0.0002 |
| 0.16 | −0.0077 | −0.0018 | −0.0002 |
| 0.18 | −0.0094 | −0.0022 | −0.0002 |
| 0.20 | −0.0110 | −0.0026 | −0.0001 |
| 0.22 | −0.0125 | −0.0029 | −0.0001 |
| 0.24 | −0.0139 | −0.0032 | −0.0001 |

Its rise is its mean move away from the gap at ±0.04 Å⁻¹, and a parabola has m/mₑ = 3.81 eV Å² × k² over that rise. These masses are the fitted series' at this one point, and the next section's average over all the warm carriers. A rise that is smaller than the fit's miss of 6.4 meV gives only a rough one.

| Along | Rise (meV) | Mass (mₑ) |
| --- | --- | --- |
| [−1 0 0] | 0.60 | 10 |
| [0 1 0] | 0.10 | flat |
| [0 1 2] | 0.00 | flat |

The band at the electrons' edge, in eV from that edge, through k = (0, 0, 0.5):

| Distance (Å⁻¹) | Along [−1 0 0] | Along [0 1 0] | Along [0 1 2] |
| --- | --- | --- | --- |
| −0.24 | 0.2134 | 0.0169 | 0.0011 |
| −0.22 | 0.1915 | 0.0188 | 0.0012 |
| −0.20 | 0.1699 | 0.0199 | 0.0010 |
| −0.18 | 0.1484 | 0.0204 | 0.0005 |
| −0.16 | 0.1268 | 0.0200 | 0.0001 |
| −0.14 | 0.1050 | 0.0188 | 0.0001 |
| −0.12 | 0.0832 | 0.0168 | 0.0005 |
| −0.10 | 0.0621 | 0.0138 | 0.0009 |
| −0.08 | 0.0424 | 0.0103 | 0.0012 |
| −0.06 | 0.0252 | 0.0066 | 0.0011 |
| −0.04 | 0.0117 | 0.0033 | 0.0007 |
| −0.02 | 0.0030 | 0.0009 | 0.0002 |
| 0.00 | 0.0000 | 0.0000 | 0.0000 |
| 0.02 | 0.0030 | 0.0009 | 0.0002 |
| 0.04 | 0.0117 | 0.0033 | 0.0007 |
| 0.06 | 0.0252 | 0.0066 | 0.0011 |
| 0.08 | 0.0424 | 0.0103 | 0.0012 |
| 0.10 | 0.0621 | 0.0138 | 0.0009 |
| 0.12 | 0.0832 | 0.0168 | 0.0005 |
| 0.14 | 0.1050 | 0.0188 | 0.0001 |
| 0.16 | 0.1268 | 0.0200 | 0.0001 |
| 0.18 | 0.1484 | 0.0204 | 0.0005 |
| 0.20 | 0.1699 | 0.0199 | 0.0010 |
| 0.22 | 0.1915 | 0.0188 | 0.0012 |
| 0.24 | 0.2134 | 0.0169 | 0.0011 |

Its rises and masses are found in the same way. A rise that is smaller than the fit's miss gives only a rough mass.

| Along | Rise (meV) | Mass (mₑ) |
| --- | --- | --- |
| [−1 0 0] | 11.70 | 0.52 |
| [0 1 0] | 3.30 | 1.8 |
| [0 1 2] | 0.70 | 8.7 |

### Effective masses

The mass that counts for conduction averages over every valley and band that the carriers occupy. With one time τ between collisions, σ = ne²τ/m, so the calculated σ/τ and n give the tensor 1/m without any knowledge of τ.

For holes at 300 K, BoltzTraP2 returned these densities and conductivities, with σ/τ in 10¹⁶ S/(m s):

| Fermi level into the band (eV) | Holes per cm³ | xx | xy | xz | yy | yz | zz |
| --- | --- | --- | --- | --- | --- | --- | --- |
| −0.300 | 1.15×10¹⁶ | 0.0002 | 0.0000 | 0.0000 | 0.0000 | 0.0000 | 0.0000 |
| −0.280 | 2.48×10¹⁶ | 0.0004 | 0.0000 | 0.0000 | 0.0001 | 0.0000 | 0.0000 |
| −0.260 | 5.38×10¹⁶ | 0.0009 | 0.0000 | 0.0000 | 0.0002 | 0.0000 | 0.0000 |
| −0.240 | 1.17×10¹⁷ | 0.0021 | 0.0000 | 0.0000 | 0.0005 | 0.0000 | 0.0000 |
| −0.220 | 2.53×10¹⁷ | 0.0045 | −0.0001 | 0.0000 | 0.0010 | 0.0000 | 0.0000 |
| −0.200 | 5.48×10¹⁷ | 0.0096 | −0.0002 | 0.0000 | 0.0022 | 0.0000 | 0.0000 |
| −0.180 | 1.19×10¹⁸ | 0.0209 | −0.0004 | 0.0000 | 0.0049 | 0.0000 | 0.0000 |
| −0.160 | 2.57×10¹⁸ | 0.0453 | −0.0010 | 0.0000 | 0.0105 | 0.0000 | 0.0000 |
| −0.140 | 5.57×10¹⁸ | 0.0978 | −0.0021 | 0.0000 | 0.0228 | 0.0000 | 0.0000 |
| −0.120 | 1.20×10¹⁹ | 0.2108 | −0.0045 | 0.0000 | 0.0492 | 0.0000 | 0.0000 |
| −0.100 | 2.59×10¹⁹ | 0.4513 | −0.0095 | 0.0001 | 0.1056 | −0.0001 | 0.0001 |
| −0.080 | 5.55×10¹⁹ | 0.9527 | −0.0197 | 0.0001 | 0.2243 | −0.0001 | 0.0002 |

Between those rows, the 1.0×10¹⁷ holes per cm³ of a net doping of 10¹⁷ have this σ/τ, in the same unit:

```
    0.001761    -0.000038     0.000000
   -0.000038     0.000410     0.000000
    0.000000     0.000000     0.000000
```

Dividing by ne²/mₑ = 0.2818, also in that unit, gives 1/m in 1/mₑ:

```
    0.00625    -0.00013     0.00000
   -0.00013     0.00145     0.00000
    0.00000     0.00000     0.00000
```

Its principal masses are over 30 along [1 0 0], over 30 along [0 1 0] and over 30 along [0 1 2]. The conductivity mass of grains side by side is their harmonic mean, 389 mₑ, which says only that the band is flat and its carriers are localised. The Fermi level lies 0.244 eV from the edge, inside the gap, where one parabolic band of free electrons would hold 2.00×10¹⁵ per cm³. The density-of-states mass is therefore (1.00×10¹⁷/2.00×10¹⁵)^(2/3) = 13.6 mₑ.

With four different tenths of the k-points left out of the fit, though never the two at the edges, the conductivity mass is 396.0, 389.5, 392.0 and 393.5. Its largest change, 6.6 mₑ, is taken as the error from the sampling.

For electrons at 300 K, BoltzTraP2 returned these densities and conductivities, with σ/τ in 10¹⁶ S/(m s):

| Fermi level into the band (eV) | Electrons per cm³ | xx | xy | xz | yy | yz | zz |
| --- | --- | --- | --- | --- | --- | --- | --- |
| −0.260 | 1.24×10¹⁶ | 0.0230 | 0.0000 | 0.0000 | 0.0107 | 0.0000 | 0.0000 |
| −0.240 | 2.68×10¹⁶ | 0.0500 | 0.0000 | 0.0000 | 0.0232 | 0.0000 | 0.0000 |
| −0.220 | 5.80×10¹⁶ | 0.1083 | 0.0000 | 0.0000 | 0.0502 | 0.0000 | 0.0000 |
| −0.200 | 1.26×10¹⁷ | 0.2347 | 0.0001 | 0.0000 | 0.1089 | −0.0001 | 0.0001 |
| −0.180 | 2.73×10¹⁷ | 0.5086 | 0.0002 | 0.0001 | 0.2360 | −0.0001 | 0.0002 |
| −0.160 | 5.91×10¹⁷ | 1.1018 | 0.0005 | 0.0001 | 0.5113 | −0.0003 | 0.0004 |
| −0.140 | 1.28×10¹⁸ | 2.3857 | 0.0010 | 0.0003 | 1.1074 | −0.0007 | 0.0009 |
| −0.120 | 2.77×10¹⁸ | 5.1589 | 0.0023 | 0.0006 | 2.3962 | −0.0014 | 0.0019 |
| −0.100 | 5.97×10¹⁸ | 11.1247 | 0.0049 | 0.0014 | 5.1744 | −0.0031 | 0.0041 |
| −0.080 | 1.28×10¹⁹ | 23.8483 | 0.0104 | 0.0029 | 11.1258 | −0.0066 | 0.0088 |
| −0.060 | 2.72×10¹⁹ | 50.4996 | 0.0220 | 0.0062 | 23.7084 | −0.0141 | 0.0184 |
| −0.040 | 5.66×10¹⁹ | 104.3450 | 0.0449 | 0.0127 | 49.6205 | −0.0294 | 0.0370 |

Between those rows, the 1.0×10¹⁷ electrons per cm³ of a net doping of 10¹⁷ have this σ/τ, in the same unit:

```
    0.186591     0.000082     0.000023
    0.000082     0.086566    -0.000051
    0.000023    -0.000051     0.000070
```

Dividing by ne²/mₑ = 0.2818, also in that unit, gives 1/m in 1/mₑ:

```
    0.66216     0.00029     0.00008
    0.00029     0.30719    -0.00018
    0.00008    -0.00018     0.00025
```

Its principal masses are 1.5 along [1 0 0], 3.3 along [0 1 0] and over 30 along [0 1 2]. The conductivity mass of grains side by side is their harmonic mean, 3.09 mₑ. The Fermi level lies 0.206 eV from the edge, inside the gap, where one parabolic band of free electrons would hold 8.64×10¹⁵ per cm³. The density-of-states mass is therefore (1.00×10¹⁷/8.64×10¹⁵)^(2/3) = 5.12 mₑ.

With four different tenths of the k-points left out of the fit, though never the two at the edges, the conductivity mass is 3.075, 3.106, 3.159 and 3.270. Its largest change, 0.18 mₑ, is taken as the error from the sampling. BoltzTraP2's four fits and sums, for both carriers, took 20 s on 4 CPUs (AMD EPYC).

Hotter carriers reach further from the edge, where a band is no longer a parabola and other valleys begin:

| Carriers | T (K) | Lightest | Middle | Heaviest | Conductivity mass | Density-of-states mass |
| --- | --- | --- | --- | --- | --- | --- |
| holes | 300 | over 30 | over 30 | over 30 | over 30 | 13.6 |
| holes | 600 | over 30 | over 30 | over 30 | over 30 | 10.0 |
| holes | 900 | over 30 | over 30 | over 30 | over 30 | 8.29 |
| electrons | 300 | 1.51 | 3.26 | over 30 | 3.09 | 5.12 |
| electrons | 600 | 1.59 | 3.02 | over 30 | 3.13 | 4.33 |
| electrons | 900 | 1.74 | 3.37 | over 30 | 3.44 | 3.93 |

### The undoped crystal

A band holds carriers as N = 2(m kT/2πħ²)^(3/2) levels at its edge would, with m the density-of-states mass above. Heat then excites nᵢ = √(N_c N_v) exp(−E_g/2kT) of each kind. The gap is 2.300 eV, as these bands have it, with no hybrid's correction, which may make nᵢ too high, and is kept at its value for atoms at rest.

| T (K) | N_c (per cm³) | N_v (per cm³) | E_g/2kT | nᵢ (per cm³) | Fermi level above the valence top (eV) |
| --- | --- | --- | --- | --- | --- |
| 300 | 2.91×10²⁰ | 1.26×10²¹ | 44.49 | 28.8 | 1.169 |
| 600 | 6.40×10²⁰ | 2.25×10²¹ | 22.24 | 2.62×10¹¹ | 1.183 |
| 900 | 1.02×10²¹ | 3.11×10²¹ | 14.83 | 6.45×10¹⁴ | 1.194 |

### Limits

A mass's error bar is its largest change when a tenth of the k-points is left out of the fit. That covers the sampling alone, and not the functional or the model. Two of the electrons' bands meet within 0.1 eV of the edge. The series rounds such a crossing, which can move the mass by more than its error bar. Any open shell's filling is the one in which the run settled, and wasn't compared with others. No Boltzmann mobility is given. Moments that heat has disordered would scatter the carriers and change their bands, which this calculation leaves out. Whether the crystal can be doped is a question for its defects.
